# Simulated properties of V2Fe5Te2S8, polymorph S613

The nominal charges in V2Fe5Te2S8 are V +5, Fe +2, Te -2 and S -2. A structure search gave the polymorphs and their orderings their names. “The learned potential” is the interatomic potential of that search. Our DFT code, like VASP, is a plane-wave DFT code. These logs supplement a report on the compound, whose other calculations supply the inputs that aren't derived here.

S613, an ordered state, as partly relaxed in r²SCAN+rVV10 with no U, in fractional coordinates:
P1; a 3.467, b 6.075, c 28.802, α 87.6, β 88.9, γ 89.9
V 0.058 0.380 0.801
V 0.686 0.302 0.190
V 0.593 0.867 0.800
V 0.175 0.801 0.190
Fe 0.083 0.344 0.696
Fe 0.672 0.283 0.288
Fe 0.097 0.414 0.598
Fe 0.144 0.420 0.395
Fe 0.117 0.402 0.495
Fe 0.592 0.911 0.699
Fe 0.159 0.782 0.292
Fe 0.607 0.866 0.596
Fe 0.639 0.938 0.395
Fe 0.624 0.908 0.495
Te 0.554 0.441 0.945
Te 0.540 0.425 0.042
Te 0.552 0.923 0.042
Te 0.562 0.948 0.945
S 0.083 0.701 0.846
S 0.684 0.642 0.146
S 0.579 0.544 0.747
S 0.176 0.460 0.243
S 0.097 0.716 0.651
S 0.652 0.600 0.343
S 0.114 0.059 0.547
S 0.631 0.253 0.445
S 0.556 0.199 0.845
S 0.192 0.143 0.147
S 0.087 0.046 0.748
S 0.669 0.957 0.243
S 0.594 0.218 0.644
S 0.164 0.106 0.341
S 0.609 0.565 0.545
S 0.132 0.752 0.444
V has 6 S at 2.36–2.59 Å; Fe has 6 S at 2.30–2.66 Å; Te–Te contacts of 2.80–3.08 Å.
By those neighbours, the V polyhedra share edges with one another and form sheets; the Fe polyhedra share corners, edges and faces with one another and form sheets. All the bonds between cations and anions together form isolated groups and sheets.

A calculation below may use another cell or other axes, or relax the structure again.

## Magnetism of V2Fe5Te2S8, polymorph S613

These runs look for the magnetic ground state. They fix a Hubbard U, try several fillings of the open shells, and go on to compare spin orders where there are any to compare.

Starting structure, polymorph S613, from a relaxation in r²SCAN+rVV10 that didn't meet its tolerances
atoms  volume (Å³ an atom)
34     17.820

Our DFT code, linear response in r²SCAN+U, polymorph S613, in a first state, with U in = Fe 4.0 eV, V 4.0 eV, cell repeated 2×1×1
Crystal: 68 atoms, lattice volume = 1211.757 Å³
The response gave no U.

Our DFT code, linear response in r²SCAN+U, polymorph S613, in the lowest state of the search below, with U in = Fe 4.0 eV, V 4.0 eV, cell repeated 2×1×1
Crystal: 68 atoms, lattice volume = 1211.757 Å³
The response gave no U.

U by element, polymorph S613. The U used comes from the state before the last search, as the mean over that element's sites, and the last column is how far it moves when recalculated in that search's lowest state
element  U used (eV)  from                           change (eV)
Fe       4.0          not calculated: a trial value  no usable value
V        4.0          not calculated: a trial value  no usable value

Occupation-matrix control in r²SCAN+U, polymorph S613, V with 0 electrons: 1 of 1 starts converged (the shell has 1 high-spin filling), and the lowest 1 are listed
start           above lowest (eV an ion)  gap (eV)  moments (μB)
↑ none, ↓ none  0.0000                    0.00      S |m| 0.10 to 0.20 V |m| 1.82 to 2.28 Fe |m| 3.46 to 3.61

Occupation-matrix control in r²SCAN+U, polymorph S613, Fe with 6 electrons: 8 of 9 starts converged (the shell has 5 high-spin fillings), and the lowest 8 are listed. Heights are counted from the state that the search began with, which lies below them all
start                         above lowest (eV an ion)  gap (eV)  moments (μB)
↑ z2 xz yz x2-y2 xy, ↓ z2     0.0165                    0.00      S |m| 0.06 to 0.20 V |m| 1.90 to 2.34 Fe |m| 3.50 to 3.60
↑ z2 xz yz x2-y2 xy, ↓ yz     0.0178                    0.00      S |m| 0.06 to 0.20 V |m| 1.89 to 2.34 Fe |m| 3.50 to 3.60
↑ z2 xz yz x2-y2 xy, ↓ xz     0.0186                    0.00      S |m| 0.06 to 0.20 V |m| 1.90 to 2.34 Fe |m| 3.50 to 3.60
↑ z2 xz yz x2-y2 xy, ↓ x2-y2  0.0197                    0.00      S |m| 0.06 to 0.20 V |m| 1.90 to 2.34 Fe |m| 3.51 to 3.60
↑ z2 xz yz x2-y2 xy, ↓ xy     0.0200                    0.00      S |m| 0.06 to 0.20 V |m| 1.90 to 2.34 Fe |m| 3.48 to 3.61
↑ z2 xz yz xy, ↓ xz xy        0.7135                    0.00      S |m| 0.00 to 0.22 V |m| 1.86 to 2.28 Fe |m| 2.00 to 3.49
↑ z2 xz yz xy, ↓ yz xy        0.8915                    0.00      S |m| 0.09 to 0.29 V |m| 1.85 to 2.28 Fe |m| 2.01 to 2.32
↑ xz yz xy, ↓ xz yz xy        0.9518                    0.00      S |m| 0.00 to 0.15 V |m| 1.87 to 2.30 Fe |m| 0.00 to 0.04

The routes to the ground state at that U, polymorph S613. Each is named for its start, which the run is free to leave. The fillings tried have the nominal charge's count of electrons, or one within an electron of it. Where none of them beat the state that the search began with, an element's lowest filling is that state's
route                          E (eV)         gap (eV)  moments (μB)
lowest of all                  -98997.1154    0.0       S |m| 0.00 to 0.12 V -1.82,-1.87,+2.30,-1.85 Fe |m| 3.43 to 3.55
each element's lowest filling  -98996.5081    0.0       S |m| 0.06 to 0.20 V +1.95,+1.90,+2.34,+1.90 Fe |m| 3.48 to 3.61
Our code's search              -98997.1154    0.0       S |m| 0.00 to 0.12 V -1.82,-1.87,+2.30,-1.85 Fe |m| 3.43 to 3.55
U-ramping                      not converged            none

Unlike fillings after relaxation of the cell and atoms in r²SCAN+U+D4, polymorph S613. The spin orders are calculated on filling 1
state      atoms  volume (Å³ an atom)  space group  E (eV)        gap (eV)  moments (μB)
filling 1  34     19.65                P1           -99004.463    0.0       S |m| 0.02 to 0.15 V +1.99,+1.95,+2.47,+1.94 Fe |m| 3.61 to 3.64
filling 2  34     19.623               P1           -99004.41942  0.0       S |m| 0.03 to 0.15 V +1.99,+1.95,+2.48,+1.94 Fe |m| 3.61 to 3.65
filling 3  34     18.7                 P1           -98996.69105  0.0       S |m| 0.02 to 0.15 V +1.93,+1.94,+2.45,+1.92 Fe |m| 2.02 to 3.57

The same in HSE06+D4, polymorph S613
state      E (eV)        gap (eV)  moments (μB)
filling 1  -98847.11202  0.0       S |m| 0.00 to 0.19 V +1.84,+1.82,+2.30,+1.82 Fe |m| 1.99 to 3.60 Te +0.06,+0.10,-0.00,-0.01
filling 2  -98850.15738  0.0       S |m| 0.06 to 0.20 V +1.83,+1.82,+2.31,+1.82 Fe |m| 3.59 to 3.63
filling 3  -98842.93932  0.0       V +1.78,+1.83,+2.28,+1.84 Fe |m| 0.03 to 3.52

The primitive cell to which the supercells and wavevectors below refer, and its spins, polymorph S613
a =   3.6282  -0.0151   0.0298  (Å; length 3.628)
b =  -0.0109   6.2549   0.1202  (Å; length 6.256)
c =   0.9655   1.6965  29.4808  (Å; length 29.545)
element  fractional position   moment (μB)
V        0.0171 0.2991 0.8043  +1.99
V        0.6863 0.3490 0.1878  +1.95
V        0.5166 0.7951 0.8032  +2.48
V        0.1871 0.8537 0.1881  +1.94
Fe       0.0400 0.3322 0.6991  +3.61
Fe       0.6618 0.3105 0.2940  +3.61
Fe       0.0565 0.3667 0.5981  +3.62
Fe       0.1249 0.4388 0.3942  +3.64
Fe       0.0782 0.4042 0.4964  +3.63
Fe       0.5375 0.8301 0.6997  +3.62
Fe       0.1632 0.8117 0.2936  +3.61
Fe       0.5534 0.8650 0.5980  +3.63
Fe       0.6264 0.9393 0.3951  +3.64
Fe       0.5831 0.9033 0.4962  +3.64

The order that is called the lowest from here on, polymorph S613
uuuudduuddduud in 100/010/001

Heisenberg fit, E = −Σ J s·s′ over pairs of unit spins within 12.0 Å, polymorph S613: 38 orders, rms energy 330.915 meV, rms miss of an order that is left out 189.848 meV
pair   distance (Å)  pairs a cell  J (meV)         error (meV)
Fe–Fe  2.97–3.01     6             not determined
Fe–Fe  3.59–3.65     36            -1.396          1.744
Fe–Fe  4.63–4.76     36            -3.939          1.291
Fe–Fe  5.10–5.14     6             not determined
Fe–Fe  5.97–6.00     4             not determined
Fe–Fe  6.24–6.33     48            not determined
Fe–Fe  6.86–7.05     60            not determined
Fe–Fe  7.21–7.32     36            not determined
Fe–Fe  7.76–7.91     36            not determined
Fe–Fe  8.05–8.18     24            not determined
Fe–Fe  8.59–8.75     24            not determined
Fe–Fe  8.84–8.97     8             not determined
Fe–Fe  9.19–9.38     16            not determined
Fe–Fe  9.39–9.59     58            not determined
Fe–Fe  9.59–9.70     52            not determined
Fe–Fe  9.87–10.06    62            not determined
Fe–Fe  10.07–10.26   20            not determined
Fe–Fe  10.31–10.51   5             not determined
Fe–Fe  10.52–10.55   9             not determined
Fe–Fe  10.81–11.00   60            not determined
Fe–Fe  11.17–11.36   79            not determined
Fe–Fe  11.37–11.56   28            not determined
Fe–Fe  11.58–11.72   13            not determined
Fe–Fe  11.96–12.00   5             not determined
Fe–V   3.05–3.13     4             not determined
Fe–V   4.69–4.82     24            -0.782          1.513
Fe–V   6.04–6.07     2             not determined
Fe–V   6.42–6.45     6             not determined
Fe–V   6.92–7.11     34            not determined
Fe–V   7.12–7.13     2             not determined
Fe–V   7.34–7.43     6             not determined
Fe–V   7.80–7.94     24            not determined
Fe–V   8.18–8.26     12            not determined
Fe–V   8.63–8.82     12            not determined
Fe–V   9.04–9.06     2             not determined
Fe–V   9.30–9.50     16            not determined
Fe–V   9.53–9.72     17            not determined
Fe–V   9.74–9.82     9             not determined
Fe–V   9.98–10.15    54            not determined
Fe–V   10.32–10.36   6             not determined
Fe–V   10.60–10.65   12            not determined
Fe–V   10.91–11.10   24            not determined
Fe–V   11.19–11.38   40            not determined
Fe–V   11.39–11.58   14            not determined
Fe–V   11.61–11.81   15            not determined
Fe–V   11.81–11.82   3             not determined
V–V    3.58–3.65     12            4.490           3.948
V–V    6.24–6.31     12            not determined
V–V    7.21–7.26     12            not determined
V–V    9.52–9.62     24            not determined
V–V    10.79–10.90   12            not determined
V–V    11.37–11.53   4             not determined
V–V    11.71–11.76   4             not determined
in a few of the fitted runs a spin changed its size by about a third or more, which can distort the couplings

No Monte Carlo for polymorph S613, as the fit doesn't determine the couplings: it misses an order that is left out by over two fifths of the rms energy
range of the orders' energies, a spin, over k_B (K): 1.09e+03

The lowest order after its own relaxation in r²SCAN+U+D4, polymorph S613
state         atoms  volume (Å³ an atom)  space group  E (eV)        gap (eV)  moments (μB)
lowest order  34     19.429               P1           -99005.08704  0.0       S |m| 0.01 to 0.13 V +1.93,+1.88,+2.43,+1.87 Fe |m| 3.54 to 3.57



Our DFT code, the lowest of the runs with spin–orbit coupling, polymorph S613. Fully relativistic potentials give this energy a zero of its own.
r²SCAN+U gives a shell that isn't half full too little orbital moment, in an f shell by several times, so its orbital and total moments here are unreliable
Magnetization: |M| = 0.7486 μB,  M = (-0.0056, -0.0066, +0.7485) μB
E sigma→0 (E₀):  -98933.750609 eV
--- Hubbard shell moments (per corrected site; Tr N in electrons; μ in μ_B) ---
  shell 0 (V): Tr N=3.4247  μ_S=(-0.0002, -0.0003, +2.2686)  μ_L=(+0.0065, -0.0027, -0.0327)  μ=(+0.0062, -0.0030, +2.2358)
  shell 1 (V): Tr N=3.4091  μ_S=(-0.0000, +0.0001, +2.2028)  μ_L=(-0.0020, +0.0014, -0.0238)  μ=(-0.0020, +0.0015, +2.1789)
  shell 2 (V): Tr N=3.6249  μ_S=(-0.0002, -0.0004, +2.9055)  μ_L=(-0.0015, +0.0035, -0.0307)  μ=(-0.0017, +0.0031, +2.8748)
  shell 3 (V): Tr N=3.4126  μ_S=(-0.0000, -0.0001, +2.1857)  μ_L=(-0.0005, -0.0000, -0.0236)  μ=(-0.0005, -0.0001, +2.1621)
  shell 4 (Fe): Tr N=6.2972  μ_S=(-0.0001, +0.0002, -3.6569)  μ_L=(-0.0074, +0.0090, -0.0597)  μ=(-0.0075, +0.0092, -3.7166)
  (the other shells' lines are left out)

On the structure relaxed in HSE06+D4, polymorph S613 (34 atoms, P1, 17.944 Å³ an atom). The gaps are between the points of a coarse k-mesh, and so are upper limits
method and order          E (eV)        gap (eV)  net moment (μB)  moments (μB)
HSE06+D4, lowest order    -98847.35166  0.0       1.0              S |m| 0.00 to 0.11 V +1.72,+1.75,+2.11,+1.76 Fe |m| 0.05 to 3.48
HSE06+D4, parallel spins  -98849.09062  0.0       39.67            S |m| 0.04 to 0.20 V +1.75,+1.74,+1.92,+1.74 Fe |m| 0.18 to 3.55
runs in which some moments turned over or changed size, to under a third, and which so ended in another state than they started in: the first row; the second row
runs in which an ion fell to a lower spin than it had in that relaxation, so that their energies don't compare spin orders: the first row; the second row

The lowest order's own cell after that relaxation, and its moments over 0.3 μB, polymorph S613
a =   3.4232  -0.0101   0.0462  (Å; length 3.424)
b =  -0.0001   6.2136   0.0455  (Å; length 6.214)
c =   1.0530   1.3474  28.7077  (Å; length 28.759)
element  fractional position   moment (μB)
V        0.9523 0.3303 0.8047  +1.73
V        0.7161 0.3291 0.1873  +1.71
V        0.4551 0.8366 0.8019  +2.17
V        0.2193 0.8325 0.1881  +1.71
Fe       0.9952 0.3565 0.6993  -3.46
Fe       0.6702 0.2993 0.2918  -3.48
Fe       0.0367 0.3855 0.5979  +3.44
Fe       0.1284 0.4374 0.3943  +3.44
Fe       0.0746 0.4091 0.4959  -3.45
Fe       0.4978 0.8561 0.7019  -3.42
Fe       0.1794 0.7983 0.2920  -3.49
Fe       0.5399 0.8834 0.5986  +3.44
Fe       0.6293 0.9370 0.3941  +3.44
Fe       0.5861 0.9087 0.4964  -3.44

Our DFT code, HSE06+D4, polymorph S613: the lowest order once more, with slower mixing, since none of the final hybrid runs ended in it. It is on the structure that r²SCAN+U+D4 relaxed, at 500 eV and on a 3×2×1 k-mesh
Crystal: 34 atoms, lattice volume = 660.597 Å³
Magnetization: 1.0000 μB (186.5000 up, 185.5000 down)
Absolute magnetization: 47.6339 μB (∫|ρ↑−ρ↓|, with the PAW one-centre terms)
E sigma→0 (E₀):  -98851.357005 eV
gap on that mesh (eV): 0.000
element  moment in r²SCAN+U (μB)  in HSE06 (μB)
V        +1.93                    +1.79
V        +1.88                    +1.77
V        +2.43                    +2.28
V        +1.87                    +1.77
Fe       -3.57                    -3.52
Fe       -3.56                    -3.53
Fe       +3.54                    +3.49
Fe       +3.55                    +3.50
Fe       -3.55                    -3.51
Fe       -3.57                    -3.51
Fe       -3.56                    -3.52
Fe       +3.55                    +3.49
Fe       +3.55                    +3.50
Fe       -3.54                    -3.50
this energy is below that of the earlier row "HSE06+D4, lowest order", so that run had converged to an excited state, and isn't the hybrid's ground state

### Limits

An order is the lowest only among the collinear ones that were tried, and on the one state of the open shells that they started from. Any temperature is for classical spins with fitted couplings. For an open f shell that isn't half filled, those leave out the shell's large anisotropy, and the temperature is no prediction.

## Thermal expansion and heat capacity of polymorph S613

The phonons here are calculated in the learned interatomic potential that was used for the structure search.

A harmonic crystal doesn't expand. A real one does because its frequencies change with strain, so that straining it can lower the phonons' free energy at the cost of some elastic energy. Two routes are taken. The first expands to first order about the static structure, which gives every direction. The second finds the least of the free energy over several volumes, which also gives the bulk modulus against temperature, but it keeps the static shape of the cell at each volume. Neither includes the change of frequency that the phonons' own amplitudes bring.

### Polymorph S613

The structure (P1, 34 atoms) was taken from DFT and relaxed again in the learned potential, since phonons need a structure at rest in the forces that are used. Its volume went from 17.820 to 17.823 Å³ per atom, a change of 0.0%, and the furthest that an atom moved within the cell was 0.294 Å. The conventional cell is then a = 3.474, b = 6.097 and c = 28.624 Å, with α = 88.0°, β = 90.0° and γ = 90.0°.

The force constants come from moving each of the 34 atoms of the primitive cell by ±0.02 Å along three axes, in a supercell of 2448 atoms whose shortest repeat is 38.0 Å. On a mesh of 20×10×2 wave vectors, which avoids Γ, the frequencies reach 10.06 THz and average 5.53 THz. As interpolated, the lowest is imaginary, at 2.21i THz, and the 0.24% of the modes that are imaginary or under 0.1 THz are left out of every sum.

The softest interpolated modes were calculated again in supercells that hold their wave vectors, which are given in the conventional cell's reciprocal axes.

| q | Atoms in the supercell | Lowest mode as interpolated (THz) | Calculated directly (THz) |
| --- | --- | --- | --- |
| (−1/5, 4/15, −4/15) | 510 | 2.28i | 2.28i |
| (1/8, 1/4, 0) | 272 | 1.94i | 1.97i |

The mesh's modes are spread as follows, per atom of the crystal. Each mode is divided among the elements by their shares of its kinetic energy.

| Frequency (THz) | All | S | V | Fe | Te |
| --- | --- | --- | --- | --- | --- |
| 0.00 to 0.34 | 0.0044 | 0.0001 | 0.0000 | 0.0001 | 0.0043 |
| 0.34 to 0.67 | 0.0144 | 0.0011 | 0.0005 | 0.0012 | 0.0116 |
| 0.67 to 1.01 | 0.0382 | 0.0019 | 0.0011 | 0.0017 | 0.0336 |
| 1.01 to 1.34 | 0.0409 | 0.0032 | 0.0017 | 0.0034 | 0.0326 |
| 1.34 to 1.68 | 0.0681 | 0.0069 | 0.0045 | 0.0071 | 0.0497 |
| 1.68 to 2.01 | 0.0628 | 0.0093 | 0.0064 | 0.0116 | 0.0356 |
| 2.01 to 2.35 | 0.1121 | 0.0218 | 0.0178 | 0.0454 | 0.0271 |
| 2.35 to 2.68 | 0.1857 | 0.0341 | 0.0308 | 0.0905 | 0.0303 |
| 2.68 to 3.02 | 0.1857 | 0.0327 | 0.0340 | 0.0910 | 0.0280 |
| 3.02 to 3.35 | 0.1663 | 0.0300 | 0.0381 | 0.0823 | 0.0159 |
| 3.35 to 3.69 | 0.1849 | 0.0297 | 0.0421 | 0.1027 | 0.0104 |
| 3.69 to 4.03 | 0.1591 | 0.0181 | 0.0290 | 0.1090 | 0.0030 |
| 4.03 to 4.36 | 0.1238 | 0.0173 | 0.0255 | 0.0787 | 0.0024 |
| 4.36 to 4.70 | 0.0638 | 0.0051 | 0.0043 | 0.0523 | 0.0021 |
| 4.70 to 5.03 | 0.0694 | 0.0056 | 0.0024 | 0.0602 | 0.0012 |
| 5.03 to 5.37 | 0.0638 | 0.0026 | 0.0006 | 0.0238 | 0.0369 |
| 5.37 to 5.70 | 0.0385 | 0.0053 | 0.0003 | 0.0116 | 0.0213 |
| 5.70 to 6.04 | 0.0562 | 0.0447 | 0.0008 | 0.0106 | 0.0000 |
| 6.04 to 6.37 | 0.0609 | 0.0504 | 0.0005 | 0.0099 | 0.0000 |
| 6.37 to 6.71 | 0.0571 | 0.0480 | 0.0008 | 0.0082 | 0.0000 |
| 6.71 to 7.04 | 0.0665 | 0.0573 | 0.0011 | 0.0081 | 0.0000 |
| 7.04 to 7.38 | 0.0832 | 0.0712 | 0.0016 | 0.0103 | 0.0000 |
| 7.38 to 7.72 | 0.1299 | 0.1129 | 0.0034 | 0.0135 | 0.0000 |
| 7.72 to 8.05 | 0.1184 | 0.1017 | 0.0042 | 0.0125 | 0.0000 |
| 8.05 to 8.39 | 0.1388 | 0.1154 | 0.0127 | 0.0107 | 0.0000 |
| 8.39 to 8.72 | 0.1837 | 0.1531 | 0.0210 | 0.0096 | 0.0000 |
| 8.72 to 9.06 | 0.1737 | 0.1482 | 0.0194 | 0.0060 | 0.0000 |
| 9.06 to 9.39 | 0.1454 | 0.1289 | 0.0113 | 0.0052 | 0.0000 |
| 9.39 to 9.73 | 0.1403 | 0.1181 | 0.0173 | 0.0049 | 0.0000 |
| 9.73 to 10.06 | 0.0572 | 0.0372 | 0.0196 | 0.0004 | 0.0000 |

#### Heat capacity and entropy

With x = hν/kT, a mode adds k·x²eˣ/(eˣ − 1)² to the heat capacity, k[x/(eˣ − 1) − ln(1 − e⁻ˣ)] to the entropy, and hν/2 + kT ln(1 − e⁻ˣ) to the free energy. These are averaged over the mesh, and given per atom. The mean square frequency is 38.16 THz², which corresponds to a Debye temperature of (h/k)·√(5⟨ν²⟩/3) = 383 K.

| T (K) | Free energy (meV) | Energy (meV) | Entropy (k) | Cv (k) | Cv (J/(g K)) |
| --- | --- | --- | --- | --- | --- |
| 0 | 34.33 | 34.33 | 0.0000 | 0.0000 | 0.0000 |
| 30 | 34.20 | 34.64 | 0.1707 | 0.3708 | 0.0587 |
| 40 | 33.99 | 35.06 | 0.3100 | 0.6088 | 0.0964 |
| 50 | 33.66 | 35.68 | 0.4707 | 0.8376 | 0.1326 |
| 75 | 32.17 | 38.05 | 0.9091 | 1.3430 | 0.2126 |
| 100 | 29.74 | 41.40 | 1.3531 | 1.7452 | 0.2763 |
| 125 | 26.36 | 45.50 | 1.7764 | 2.0444 | 0.3237 |
| 150 | 22.10 | 50.14 | 2.1693 | 2.2602 | 0.3578 |
| 200 | 11.22 | 60.52 | 2.8605 | 2.5296 | 0.4005 |
| 250 | −2.39 | 71.77 | 3.4425 | 2.6786 | 0.4241 |
| 300 | −18.32 | 83.52 | 3.9393 | 2.7673 | 0.4381 |
| 350 | −36.24 | 95.57 | 4.3705 | 2.8237 | 0.4471 |
| 400 | −55.91 | 107.83 | 4.7502 | 2.8616 | 0.4531 |
| 450 | −77.12 | 120.22 | 5.0888 | 2.8882 | 0.4573 |
| 500 | −99.71 | 132.71 | 5.3942 | 2.9076 | 0.4603 |
| 600 | −148.56 | 157.88 | 5.9268 | 2.9331 | 0.4644 |
| 700 | −201.63 | 183.23 | 6.3802 | 2.9488 | 0.4668 |
| 800 | −258.35 | 208.69 | 6.7746 | 2.9590 | 0.4685 |
| 900 | −318.26 | 234.22 | 7.1236 | 2.9661 | 0.4696 |
| 1000 | −381.02 | 259.80 | 7.4364 | 2.9711 | 0.4704 |

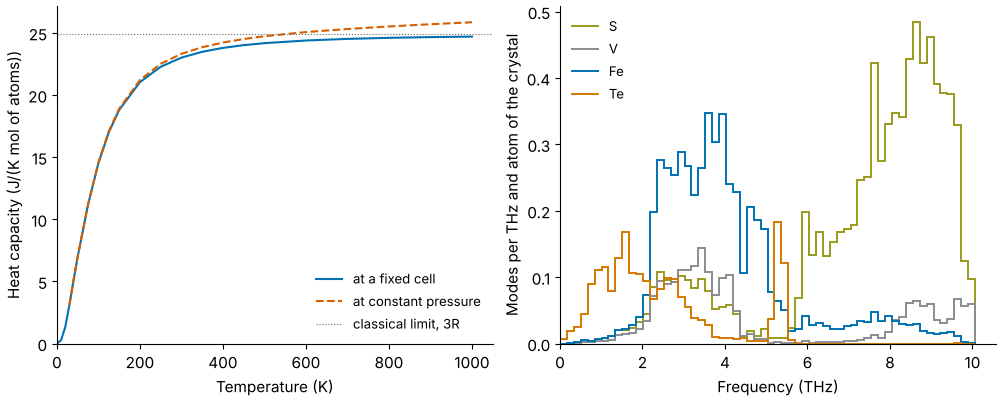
The lattice's heat capacity in S613 (left), and the density of the phonons from which it comes, divided among the elements by their shares of each mode's kinetic energy (right).

#### Stiffness

The cell was strained by ±0.6% in each of the six Voigt directions, with shears as engineering strains, and its atoms were relaxed each time. x, y and z are the Cartesian axes in which the conventional cell's unit vectors are a = (1.000, −0.001, −0.012), b = (0.001, 1.000, −0.002), c = (0.012, 0.037, 0.999). Stresses are in GPa, and positive in tension.

| Strain | xx | yy | zz | yz | xz | xy | Energy (meV/atom) | Largest shift (Å) |
| --- | --- | --- | --- | --- | --- | --- | --- | --- |
| +xx | 0.498 | 0.177 | 0.159 | −0.001 | −0.003 | 0.000 | 0.167 | 0.017 |
| −xx | −0.522 | −0.172 | −0.161 | 0.002 | 0.005 | 0.000 | 0.173 | 0.017 |
| +yy | 0.176 | 0.645 | 0.162 | 0.001 | 0.000 | 0.000 | 0.219 | 0.018 |
| −yy | −0.173 | −0.668 | −0.164 | −0.001 | 0.001 | 0.000 | 0.224 | 0.018 |
| +zz | 0.152 | 0.155 | 0.644 | 0.001 | 0.006 | 0.000 | 0.218 | 0.023 |
| −zz | −0.168 | −0.170 | −0.680 | 0.000 | −0.005 | 0.000 | 0.227 | 0.020 |
| +yz | −0.003 | −0.002 | −0.005 | 0.076 | 0.001 | −0.001 | 0.026 | 0.046 |
| −yz | 0.001 | −0.004 | −0.006 | −0.074 | 0.000 | 0.001 | 0.026 | 0.047 |
| +xz | −0.005 | −0.002 | 0.003 | 0.000 | 0.013 | 0.000 | 0.004 | 0.059 |
| −xz | 0.003 | −0.001 | −0.008 | 0.000 | −0.011 | 0.001 | 0.004 | 0.059 |
| +xy | −0.001 | −0.003 | 0.000 | −0.001 | −0.001 | 0.161 | 0.056 | 0.004 |
| −xy | −0.001 | −0.003 | 0.000 | 0.001 | 0.002 | −0.161 | 0.056 | 0.004 |

Each column of the stiffness is the difference between two such stresses over 0.012. So C₁₁ = (0.498 − (−0.522))/0.012 = 85.0 GPa. Making the matrix symmetric and giving it the relaxed structure's symmetry changes no entry by more than 0.1 GPa.

| C (GPa) | xx | yy | zz | yz | xz | xy |
| --- | --- | --- | --- | --- | --- | --- |
| xx | 85.0 | 29.1 | 26.7 | −0.3 | −0.7 | 0.0 |
| yy | 29.1 | 109.4 | 27.1 | 0.2 | 0.0 | 0.0 |
| zz | 26.7 | 27.1 | 110.3 | 0.0 | 0.9 | 0.0 |
| yz | −0.3 | 0.2 | 0.0 | 12.5 | 0.0 | −0.2 |
| xz | −0.7 | 0.0 | 0.9 | 0.0 | 2.0 | −0.1 |
| xy | 0.0 | 0.0 | 0.0 | −0.2 | −0.1 | 26.9 |

Its least eigenvalue is 2.0 GPa, so it resists every strain. Its inverse is the compliance S, and one over the sum of S's upper left nine entries is the static bulk modulus under even pressure, 51.6 GPa.

#### Grüneisen parameters

The force constants were calculated again in each of the twelve strained cells. A mode with eigenvector e and angular frequency ω then has γᵢ = −⟨e|∂D/∂εᵢ|e⟩/(2ω²) = −∂ln ω/∂εᵢ, where D is the dynamical matrix, and its volume parameter is the mean of γ along x, y and z. The optical modes at Γ are these. Modes within 0.005 THz share their mean. No separate long-range electric term is added to the phonons, so the splitting of longitudinal from transverse optical modes is missing at Γ and rough near it.

| Mode | THz | Mostly | γ xx | γ yy | γ zz | γ volume |
| --- | --- | --- | --- | --- | --- | --- |
| 4 | 0.19 | Te 71% | 8.58 | 14.04 | 16.74 | 13.12 |
| 5 | 0.35 | Te 71% | 3.11 | 9.72 | 9.63 | 7.49 |
| 6 | 0.75 | S 43% | 2.90 | 1.48 | 3.35 | 2.58 |
| 7 | 0.79 | S 42% | 1.17 | 3.97 | 3.71 | 2.95 |
| 8 | 1.08 | Te 100% | 3.45 | −10.29 | −0.35 | −2.40 |
| 9 | 1.27 | Te 66% | 2.66 | 1.38 | 6.94 | 3.66 |
| 10 | 1.37 | Te 98% | −1.77 | 1.29 | −1.94 | −0.81 |
| 11 | 1.43 | Te 100% | −0.68 | −0.38 | −0.69 | −0.58 |
| 12 | 1.55 | S 39% | 0.84 | 2.42 | 2.74 | 2.00 |
| 13 | 1.56 | S 39% | 2.37 | 1.09 | 2.60 | 2.02 |
| 14 | 1.74 | S 40% | 1.19 | 1.16 | 3.22 | 1.86 |
| 15 | 1.78 | Te 99% | 1.16 | −1.15 | 3.55 | 1.19 |
| 16 | 1.80 | Te 100% | 0.55 | −4.49 | −0.60 | −1.51 |
| 17 | 2.21 | Fe 70% | −3.33 | −4.65 | −1.67 | −3.22 |
| 18 | 2.25 | Fe 46% | 0.90 | 2.65 | 2.58 | 2.04 |
| 19 | 2.27 | Fe 71% | 0.66 | −1.87 | −0.12 | −0.44 |
| 20 | 2.29 | Fe 55% | 2.03 | 0.14 | 1.71 | 1.29 |
| 21 | 2.49 | Fe 47% | −3.13 | −4.37 | −0.29 | −2.59 |
| 22 | 2.58 | Fe 71% | 0.83 | −1.73 | −0.64 | −0.51 |
| 23 | 2.60 | Te 75% | 5.70 | 3.38 | −5.29 | 1.26 |
| 24 | 2.82 | Fe 38% | 1.63 | 1.94 | 0.46 | 1.34 |
| 25 | 2.84 | Fe 71% | −0.39 | 2.27 | −1.50 | 0.13 |
| 26 | 2.89 | Fe 61% | 0.67 | 2.20 | 1.99 | 1.62 |
| 27 | 2.90 | Fe 54% | 0.88 | −0.99 | −0.07 | −0.06 |
| 28 | 2.96 | Fe 62% | 2.50 | 0.81 | 2.44 | 1.92 |
| 29 | 2.99 | V 41% | −1.59 | −2.36 | 1.10 | −0.95 |
| 30 | 3.18 | V 39% | 1.32 | −1.11 | −0.02 | 0.06 |
| 31 | 3.39 | V 39% | −1.23 | −0.89 | 1.01 | −0.37 |
| 32 | 3.46 | Fe 68% | 0.99 | 3.24 | 0.19 | 1.47 |
| 33 | 3.48 | Fe 82% | 0.32 | 2.71 | 1.59 | 1.54 |
| 34 | 3.49 | Fe 44% | 1.50 | −0.57 | 0.70 | 0.54 |
| 35 | 3.58 | Fe 80% | 2.22 | 0.64 | 2.17 | 1.68 |
| 36 | 3.60 | Fe 93% | 0.67 | 3.98 | 0.50 | 1.72 |
| 37 | 3.65 | Fe 62% | 0.63 | 2.54 | 0.28 | 1.15 |
| 38 | 3.76 | Fe 50% | 0.80 | 1.13 | 0.79 | 0.91 |
| 39 | 3.77 | Fe 67% | 1.64 | 0.10 | 1.18 | 0.97 |
| 40 | 3.80 | Fe 84% | 0.20 | 2.19 | 1.58 | 1.32 |
| 41 | 3.88 | Fe 45% | 0.49 | 2.28 | 0.90 | 1.22 |
| 42 | 3.91 | Fe 94% | 2.08 | 0.45 | 1.93 | 1.49 |
| 43 | 3.94 | Fe 80% | 0.71 | 2.63 | 0.39 | 1.25 |
| 44 | 3.99 | Fe 53% | 0.71 | 2.74 | 1.28 | 1.58 |
| 45 | 4.05 | Fe 92% | 1.68 | 0.25 | 1.49 | 1.14 |
| 46 | 4.13 | Fe 54% | −1.04 | −0.13 | 0.31 | −0.29 |
| 47 | 4.15 | Te 96% | 0.36 | 3.79 | −2.25 | 0.63 |
| 48 | 4.67 | Fe 68% | 1.00 | 1.19 | 0.13 | 0.77 |
| 49 | 4.89 | Fe 71% | −0.52 | −0.19 | 0.41 | −0.10 |
| 50 | 5.16 | Te 96% | −0.69 | −0.19 | 1.60 | 0.24 |
| 51 | 5.25 | Te 99% | −1.58 | −0.65 | 1.02 | −0.41 |
| 52 | 5.48 | Fe 52% | 0.34 | 2.31 | 1.38 | 1.34 |
| 53 | 5.51 | Fe 64% | 0.78 | 1.46 | 0.85 | 1.03 |
| 54 | 5.52 | Fe 77% | 0.03 | 0.39 | 0.78 | 0.40 |
| 55 | 5.66 | S 77% | 2.75 | 0.58 | 2.67 | 2.00 |
| 56 | 6.00 | S 83% | 1.72 | 1.11 | 2.70 | 1.84 |
| 57 | 6.15 | S 94% | 2.28 | 2.41 | 1.58 | 2.09 |
| 58 | 6.18 | Fe 93% | 0.89 | 1.36 | −0.22 | 0.67 |
| 59 | 6.44 | S 78% | 2.15 | 0.93 | 2.24 | 1.77 |
| 60 | 6.50 | S 66% | 2.26 | 1.68 | 1.17 | 1.70 |
| 61 | 6.72 | S 95% | 1.78 | 1.89 | 1.26 | 1.64 |
| 62 | 6.97 | S 89% | 0.94 | 1.41 | 1.81 | 1.39 |
| 63 | 6.99 | S 84% | 1.83 | 1.04 | 1.92 | 1.60 |
| 64 | 7.04 | S 91% | 1.41 | 0.80 | 1.85 | 1.35 |
| 65 | 7.17 | S 79% | 0.84 | 1.75 | 1.71 | 1.43 |
| 66 | 7.24 | S 80% | 1.62 | 0.84 | 1.67 | 1.38 |
| 67 | 7.29 | S 71% | 1.18 | 1.66 | 1.11 | 1.32 |
| 68 | 7.32 | S 70% | 1.46 | 1.34 | 1.13 | 1.31 |
| 69 | 7.36 | S 89% | 1.55 | 1.38 | 1.31 | 1.42 |
| 70 | 7.40 | S 72% | 1.96 | 1.00 | 1.52 | 1.49 |
| 71 | 7.47 | S 92% | 0.79 | 1.39 | 1.72 | 1.30 |
| 72 | 7.50 | S 86% | 1.09 | 1.24 | 1.50 | 1.28 |
| 73 | 7.51 | S 87% | 1.17 | 1.24 | 1.50 | 1.30 |
| 74 | 7.52 | S 92% | 1.35 | 0.62 | 1.56 | 1.18 |
| 75 | 7.55 | S 86% | 1.43 | 0.67 | 1.48 | 1.19 |
| 76 | 7.68 | S 89% | 1.26 | 1.07 | 1.20 | 1.18 |
| 77 | 7.73 | S 85% | 1.47 | 1.05 | 1.23 | 1.25 |
| 78 | 7.99 | S 84% | 1.22 | 0.95 | 1.36 | 1.18 |
| 79 | 7.99 | S 84% | 1.22 | 0.95 | 1.36 | 1.18 |
| 80 | 8.23 | S 81% | 1.13 | 0.95 | 0.76 | 0.94 |
| 81 | 8.42 | S 80% | 0.87 | 0.99 | 1.27 | 1.04 |
| 82 | 8.61 | S 69% | 0.58 | 0.64 | 0.78 | 0.67 |
| 83 | 8.68 | S 74% | 0.60 | 0.78 | 1.04 | 0.81 |
| 84 | 8.73 | S 89% | 0.70 | 0.77 | 0.50 | 0.66 |
| 85 | 8.79 | S 81% | −0.03 | 0.43 | −0.15 | 0.08 |
| 86 | 8.80 | S 81% | 0.04 | 0.51 | −0.05 | 0.17 |
| 87 | 8.90 | S 65% | −0.02 | 0.53 | 0.11 | 0.21 |
| 88 | 8.95 | S 69% | 0.02 | 0.84 | 0.47 | 0.44 |
| 89 | 9.11 | S 59% | 0.18 | 0.54 | 0.83 | 0.52 |
| 90 | 9.13 | S 88% | 0.33 | 1.33 | 0.78 | 0.81 |
| 91 | 9.14 | S 57% | 0.22 | 0.48 | 0.80 | 0.50 |
| 92 | 9.16 | S 95% | 0.78 | 0.87 | 0.77 | 0.81 |
| 93 | 9.30 | S 96% | 0.72 | 0.92 | 1.03 | 0.89 |
| 94 | 9.41 | S 93% | 0.60 | 1.35 | 0.57 | 0.84 |
| 95 | 9.48 | S 69% | 1.36 | 0.26 | 0.22 | 0.61 |
| 96 | 9.56 | S 68% | 1.02 | 0.84 | 0.58 | 0.81 |
| 97 | 9.56 | S 93% | 1.02 | 0.84 | 0.58 | 0.81 |
| 98 | 9.62 | S 96% | 0.61 | 1.50 | 0.85 | 0.99 |
| 99 | 9.65 | S 91% | 0.83 | 1.52 | 0.77 | 1.04 |
| 100 | 9.68 | S 85% | 0.84 | 1.26 | 0.67 | 0.92 |
| 101 | 9.81 | S 60% | 1.60 | 1.40 | 0.85 | 1.28 |
| 102 | 9.89 | S 59% | 1.75 | 1.67 | 0.70 | 1.37 |

Over the whole mesh, with the branches numbered by frequency at each wave vector:

| Branch | Range (THz) | Mean γ | Its standard deviation | Heat capacity at 300 K (k) | Mostly |
| --- | --- | --- | --- | --- | --- |
| 1 | 2.21i to 1.77 | 13.23 | 86.73 | 0.759 | Te 99% |
| 2 | 0.31 to 1.89 | 5.53 | 4.45 | 0.998 | Te 93% |
| 3 | 0.37 to 2.00 | 4.00 | 4.72 | 0.997 | Te 91% |
| 4 | 0.39 to 2.16 | 2.30 | 2.12 | 0.996 | Te 88% |
| 5 | 0.57 to 2.27 | 1.18 | 1.64 | 0.994 | Te 80% |
| 6 | 0.82 to 2.39 | 0.97 | 1.79 | 0.993 | Te 72% |
| 7 | 0.86 to 2.46 | −0.02 | 1.77 | 0.992 | Fe 36% |
| 8 | 1.05 to 2.50 | −0.46 | 1.56 | 0.991 | Fe 42% |
| 9 | 1.15 to 2.53 | −0.59 | 1.38 | 0.991 | Fe 43% |
| 10 | 1.33 to 2.58 | −0.37 | 1.31 | 0.990 | Fe 38% |
| 11 | 1.41 to 2.59 | −0.18 | 1.46 | 0.990 | Fe 41% |
| 12 | 1.50 to 2.68 | 0.01 | 1.34 | 0.989 | Fe 39% |
| 13 | 1.58 to 2.70 | −0.12 | 1.15 | 0.988 | Fe 44% |
| 14 | 1.67 to 2.72 | 0.07 | 1.31 | 0.988 | Fe 40% |
| 15 | 1.83 to 2.81 | −0.33 | 1.22 | 0.987 | Fe 41% |
| 16 | 1.91 to 2.85 | −0.29 | 1.22 | 0.986 | Fe 45% |
| 17 | 2.18 to 2.91 | −0.06 | 1.53 | 0.986 | Fe 44% |
| 18 | 2.23 to 2.92 | −0.30 | 1.18 | 0.985 | Fe 49% |
| 19 | 2.29 to 2.98 | −0.18 | 0.99 | 0.985 | Fe 52% |
| 20 | 2.30 to 3.06 | −0.02 | 0.84 | 0.984 | Fe 49% |
| 21 | 2.49 to 3.10 | −0.11 | 0.90 | 0.984 | Fe 49% |
| 22 | 2.50 to 3.11 | 0.13 | 0.75 | 0.983 | Fe 48% |
| 23 | 2.53 to 3.19 | 0.10 | 0.55 | 0.982 | Fe 52% |
| 24 | 2.70 to 3.24 | 0.12 | 0.50 | 0.981 | Fe 52% |
| 25 | 2.72 to 3.28 | 0.40 | 0.60 | 0.981 | Fe 49% |
| 26 | 2.79 to 3.36 | 0.42 | 0.47 | 0.980 | Fe 50% |
| 27 | 2.84 to 3.43 | 0.53 | 0.45 | 0.979 | Fe 50% |
| 28 | 2.90 to 3.52 | 0.72 | 0.50 | 0.979 | Fe 51% |
| 29 | 2.96 to 3.53 | 0.68 | 0.58 | 0.978 | Fe 47% |
| 30 | 3.02 to 3.56 | 0.74 | 0.47 | 0.977 | Fe 48% |
| 31 | 3.10 to 3.64 | 0.83 | 0.36 | 0.976 | Fe 45% |
| 32 | 3.13 to 3.67 | 0.95 | 0.32 | 0.975 | Fe 49% |
| 33 | 3.23 to 3.70 | 1.00 | 0.31 | 0.975 | Fe 55% |
| 34 | 3.30 to 3.76 | 1.01 | 0.30 | 0.974 | Fe 56% |
| 35 | 3.33 to 3.80 | 1.09 | 0.36 | 0.973 | Fe 61% |
| 36 | 3.34 to 3.89 | 1.06 | 0.38 | 0.972 | Fe 66% |
| 37 | 3.49 to 3.93 | 1.08 | 0.41 | 0.972 | Fe 67% |
| 38 | 3.61 to 4.03 | 1.06 | 0.35 | 0.970 | Fe 65% |
| 39 | 3.64 to 4.08 | 0.99 | 0.28 | 0.969 | Fe 66% |
| 40 | 3.73 to 4.16 | 1.00 | 0.34 | 0.968 | Fe 68% |
| 41 | 3.75 to 4.20 | 1.03 | 0.30 | 0.967 | Fe 66% |
| 42 | 3.88 to 4.23 | 0.89 | 0.44 | 0.966 | Fe 68% |
| 43 | 3.92 to 4.28 | 0.92 | 0.41 | 0.965 | Fe 62% |
| 44 | 3.96 to 4.34 | 0.73 | 0.40 | 0.964 | Fe 62% |
| 45 | 3.98 to 4.44 | 0.73 | 0.37 | 0.963 | Fe 67% |
| 46 | 4.04 to 4.52 | 0.69 | 0.32 | 0.962 | Fe 72% |
| 47 | 4.16 to 4.60 | 0.24 | 0.30 | 0.959 | Fe 77% |
| 48 | 4.21 to 4.72 | 0.55 | 0.41 | 0.956 | Fe 82% |
| 49 | 4.59 to 4.91 | 0.15 | 0.29 | 0.952 | Fe 87% |
| 50 | 4.61 to 5.20 | 0.21 | 0.29 | 0.950 | Fe 76% |
| 51 | 4.70 to 5.38 | 0.28 | 0.48 | 0.947 | Fe 76% |
| 52 | 4.79 to 5.47 | 0.37 | 0.36 | 0.945 | Fe 64% |
| 53 | 5.21 to 5.50 | 0.06 | 0.26 | 0.941 | Te 78% |
| 54 | 5.23 to 5.74 | 0.29 | 0.81 | 0.938 | Te 63% |
| 55 | 5.69 to 5.93 | 1.86 | 0.35 | 0.930 | S 76% |
| 56 | 5.89 to 6.07 | 2.06 | 0.12 | 0.927 | S 85% |
| 57 | 6.03 to 6.34 | 1.84 | 0.27 | 0.923 | S 78% |
| 58 | 6.13 to 6.39 | 1.90 | 0.09 | 0.920 | S 86% |
| 59 | 6.28 to 6.66 | 1.74 | 0.10 | 0.915 | S 83% |
| 60 | 6.44 to 6.76 | 1.79 | 0.15 | 0.912 | S 84% |
| 61 | 6.65 to 6.97 | 1.56 | 0.08 | 0.907 | S 87% |
| 62 | 6.75 to 7.15 | 1.55 | 0.13 | 0.903 | S 87% |
| 63 | 6.86 to 7.26 | 1.50 | 0.09 | 0.899 | S 85% |
| 64 | 7.01 to 7.31 | 1.48 | 0.15 | 0.896 | S 87% |
| 65 | 7.17 to 7.57 | 1.35 | 0.10 | 0.892 | S 86% |
| 66 | 7.22 to 7.61 | 1.32 | 0.14 | 0.890 | S 86% |
| 67 | 7.27 to 7.69 | 1.29 | 0.09 | 0.887 | S 86% |
| 68 | 7.35 to 7.77 | 1.32 | 0.08 | 0.885 | S 87% |
| 69 | 7.36 to 7.93 | 1.31 | 0.08 | 0.883 | S 88% |
| 70 | 7.45 to 8.07 | 1.24 | 0.10 | 0.881 | S 87% |
| 71 | 7.49 to 8.16 | 1.20 | 0.13 | 0.878 | S 86% |
| 72 | 7.51 to 8.19 | 1.14 | 0.18 | 0.876 | S 85% |
| 73 | 7.53 to 8.26 | 1.09 | 0.16 | 0.874 | S 84% |
| 74 | 7.54 to 8.30 | 1.05 | 0.18 | 0.873 | S 84% |
| 75 | 7.58 to 8.34 | 0.96 | 0.20 | 0.871 | S 84% |
| 76 | 7.68 to 8.40 | 0.99 | 0.17 | 0.869 | S 84% |
| 77 | 7.74 to 8.46 | 0.95 | 0.16 | 0.867 | S 84% |
| 78 | 7.93 to 8.52 | 0.87 | 0.21 | 0.864 | S 84% |
| 79 | 8.02 to 8.56 | 0.84 | 0.18 | 0.863 | S 83% |
| 80 | 8.19 to 8.65 | 0.85 | 0.10 | 0.861 | S 84% |
| 81 | 8.31 to 8.76 | 0.81 | 0.16 | 0.858 | S 83% |
| 82 | 8.37 to 8.83 | 0.77 | 0.15 | 0.856 | S 82% |
| 83 | 8.44 to 8.93 | 0.75 | 0.11 | 0.855 | S 83% |
| 84 | 8.49 to 8.95 | 0.69 | 0.11 | 0.853 | S 84% |
| 85 | 8.55 to 9.06 | 0.71 | 0.15 | 0.852 | S 85% |
| 86 | 8.58 to 9.10 | 0.64 | 0.17 | 0.850 | S 86% |
| 87 | 8.63 to 9.12 | 0.65 | 0.15 | 0.849 | S 84% |
| 88 | 8.65 to 9.24 | 0.71 | 0.14 | 0.847 | S 84% |
| 89 | 8.73 to 9.26 | 0.72 | 0.10 | 0.845 | S 85% |
| 90 | 8.75 to 9.41 | 0.74 | 0.08 | 0.842 | S 83% |
| 91 | 8.85 to 9.49 | 0.82 | 0.10 | 0.841 | S 86% |
| 92 | 8.89 to 9.53 | 0.83 | 0.08 | 0.839 | S 89% |
| 93 | 8.92 to 9.58 | 0.91 | 0.12 | 0.837 | S 89% |
| 94 | 8.95 to 9.61 | 0.94 | 0.11 | 0.836 | S 89% |
| 95 | 8.98 to 9.63 | 1.00 | 0.08 | 0.834 | S 89% |
| 96 | 9.01 to 9.65 | 1.00 | 0.07 | 0.832 | S 88% |
| 97 | 9.04 to 9.70 | 0.97 | 0.06 | 0.831 | S 89% |
| 98 | 9.11 to 9.71 | 1.00 | 0.04 | 0.829 | S 91% |
| 99 | 9.48 to 9.77 | 0.79 | 0.21 | 0.824 | S 78% |
| 100 | 9.50 to 9.80 | 0.78 | 0.20 | 0.823 | S 78% |
| 101 | 9.62 to 10.04 | 0.86 | 0.13 | 0.817 | S 66% |
| 102 | 9.62 to 10.06 | 0.85 | 0.15 | 0.815 | S 66% |

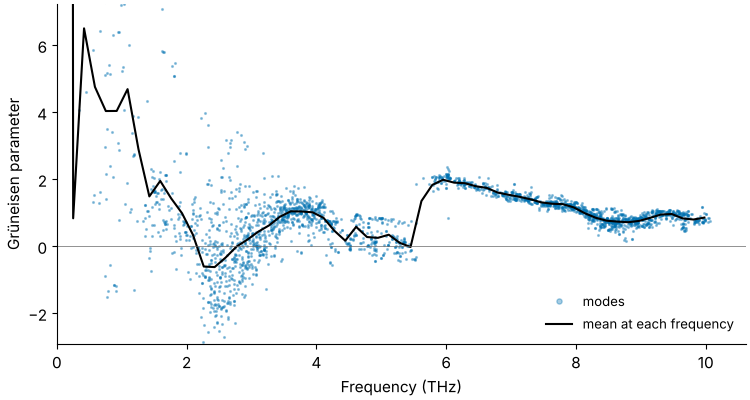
The volume Grüneisen parameters of 2,500 modes of S613 picked at random from the mesh, of which 31 lie outside the plot. A positive one softens as the crystal swells. Modes with a negative one hold 14.7% of the heat capacity at 300 K.

#### Expansion to first order

Warming at a fixed cell builds up a thermal pressure, positive in compression, whose slope with temperature is Σ c·γᵢ/V over the modes, where c is a mode's heat capacity. Letting the cell yield turns that into α = S·Σ c·γ/V. At 300 K, Cv = 2.7673 k per atom and V = 17.823 Å³ per atom, so Cv/V = 2.1436 MPa/K.

| Direction | γ, weighted by heat capacity | Thermal pressure's slope (MPa/K) | α (10⁻⁶/K) |
| --- | --- | --- | --- |
| xx | 1.124 | 2.409 | 21.94 |
| yy | 1.118 | 2.396 | 15.09 |
| zz | 0.663 | 1.422 | 3.90 |
| yz | 0.023 | 0.049 | 4.23 |
| xz | −0.008 | −0.018 | −3.05 |
| xy | −0.002 | −0.005 | −0.18 |

The first three add up to a volume coefficient of 40.9×10⁻⁶/K, and the shears are engineering strains. The tensor's principal values are 3.4, 15.5, 22.1×10⁻⁶/K. Zero-point motion alone swells the static cell by 0.54% in volume. The heat capacity at constant pressure adds T·V·α·C·α, which is 0.0367 k per atom at 300 K.

| T (K) | γ = αBV/Cv | α along a (10⁻⁶/K) | along b | along c | α volume | Volume over the static one (%) | Cp (J/(K mol of atoms)) |
| --- | --- | --- | --- | --- | --- | --- | --- |
| 30 | 2.088 | 9.55 | 4.88 | −2.68 | 11.62 | 0.560 | 3.087 |
| 40 | 1.497 | 10.98 | 5.65 | −2.81 | 13.68 | 0.573 | 5.069 |
| 50 | 1.259 | 12.00 | 6.55 | −2.58 | 15.83 | 0.588 | 6.975 |
| 75 | 1.070 | 14.23 | 8.75 | −1.27 | 21.56 | 0.634 | 11.191 |
| 100 | 1.023 | 16.25 | 10.55 | 0.14 | 26.79 | 0.695 | 14.559 |
| 125 | 1.005 | 17.85 | 11.89 | 1.27 | 30.85 | 0.767 | 17.075 |
| 150 | 0.997 | 19.06 | 12.85 | 2.09 | 33.84 | 0.848 | 18.901 |
| 200 | 0.990 | 20.59 | 14.04 | 3.13 | 37.59 | 1.028 | 21.207 |
| 250 | 0.987 | 21.45 | 14.69 | 3.70 | 39.68 | 1.222 | 22.511 |
| 300 | 0.985 | 21.97 | 15.08 | 4.04 | 40.93 | 1.423 | 23.314 |
| 350 | 0.984 | 22.30 | 15.33 | 4.26 | 41.72 | 1.630 | 23.847 |
| 400 | 0.984 | 22.52 | 15.49 | 4.40 | 42.25 | 1.840 | 24.225 |
| 450 | 0.983 | 22.68 | 15.61 | 4.50 | 42.63 | 2.052 | 24.508 |
| 500 | 0.983 | 22.80 | 15.69 | 4.58 | 42.90 | 2.266 | 24.730 |
| 600 | 0.983 | 22.95 | 15.80 | 4.67 | 43.26 | 2.697 | 25.064 |
| 700 | 0.982 | 23.04 | 15.87 | 4.73 | 43.48 | 3.131 | 25.314 |
| 800 | 0.982 | 23.10 | 15.92 | 4.77 | 43.62 | 3.567 | 25.519 |
| 900 | 0.982 | 23.14 | 15.95 | 4.80 | 43.72 | 4.003 | 25.696 |
| 1000 | 0.982 | 23.17 | 15.97 | 4.82 | 43.79 | 4.441 | 25.857 |

Under 30 K the mesh is too coarse for the few modes that count.

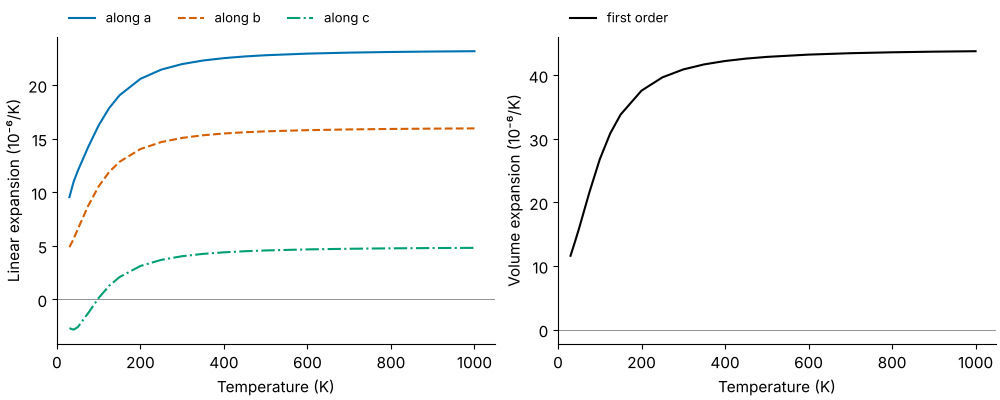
The coefficients of thermal expansion of S613, along the conventional cell's axes to first order (left) and of its volume (right).

#### The quasi-harmonic approximation over volume

At each of these volumes the cell's shape and the atoms were relaxed in the static potential, and the phonons were calculated again. Energies are in meV per atom, the static one being measured from the static minimum.

| Change (%) | Volume (Å³/atom) | Static energy | Static pressure (GPa) | Lowest mode (THz) | Mean (THz) | Phonons' free energy at 0 K | 300 K | 600 K | 900 K | In the fit |
| --- | --- | --- | --- | --- | --- | --- | --- | --- | --- | --- |
| −3.5 | 17.199 | 3.62 | 1.854 | 1.97i | 5.705 | 35.40 | −16.01 | −144.30 | −312.02 | no |
| −2.0 | 17.467 | 1.18 | 1.069 | 2.12i | 5.620 | 34.87 | −17.17 | −146.46 | −315.19 | no |
| −1.0 | 17.645 | 0.29 | 0.527 | 2.18i | 5.586 | 34.67 | −17.45 | −146.93 | −315.85 | no |
| 0.0 | 17.823 | 0.00 | 0.000 | 2.21i | 5.532 | 34.33 | −18.35 | −148.63 | −318.37 | no |
| 1.0 | 18.001 | 0.28 | −0.503 | 2.23i | 5.481 | 34.02 | −19.07 | −149.98 | −320.37 | no |
| 2.0 | 18.180 | 1.11 | −0.980 | 2.22i | 5.436 | 33.74 | −19.63 | −151.01 | −321.91 | no |
| 3.5 | 18.447 | 3.30 | −1.636 | 2.14i | 5.377 | 33.37 | −20.31 | −152.35 | −323.95 | no |
| 5.0 | 18.714 | 6.52 | −2.205 | 2.02i | 5.318 | 33.00 | −21.16 | −153.95 | −326.32 | no |
| 7.0 | 19.071 | 12.08 | −2.742 | 1.71i | 5.257 | 32.62 | −22.22 | −155.97 | −329.32 | no |
| 9.5 | 19.516 | 20.23 | −3.106 | 1.42i | 5.208 | 32.31 | −23.22 | −157.88 | −332.16 | no |

Modes that are imaginary or under 0.1 THz are left out of the sums, and take their entropy with them. So the fit uses the longest run of volumes round the static one in which a real lowest mode keeps a third of its frequency, the share that is left out changes by under 0.05%, the cell relaxed, and the results lie on smooth curves.

Fewer than five volumes remain, or the least free energy lies outside them even at 0 K, so this route gives no value.

#### Error bars

The first-order calculation was repeated with a supercell of 1088 atoms, a mesh of 14×8×2 and strains of ±1.0%. Its lowest mode is 1.67i THz. At 300 K the two runs give the following.

| Run | α along a (10⁻⁶/K) | along b | along c | α volume | γ = αBV/Cv | Static B (GPa) | Cp (J/(K mol of atoms)) | Entropy (J/(K mol of atoms)) |
| --- | --- | --- | --- | --- | --- | --- | --- | --- |
| Main | 21.97 | 15.08 | 4.04 | 40.93 | 0.99 | 51.61 | 23.31 | 32.75 |
| Repeated | 10.68 | 11.37 | 6.89 | 28.93 | 0.70 | 51.58 | 23.13 | 32.69 |

| Value | Source | Arithmetic | Change |
| --- | --- | --- | --- |
| Volume expansion, first order (10⁻⁶/K) | supercell, mesh and strain | 28.93 − 40.93 | −12.00 |
| Grüneisen parameter, αBV/Cv | supercell, mesh and strain | 0.70 − 0.99 | −0.29 |
| Cp (J/(K mol of atoms)) | supercell, mesh and strain | 23.13 − 23.31 | −0.18 |
| Cp (J/(K mol of atoms)) | the expansion's bar | 2 × 12.00/40.93 × 0.31, which is Cp − Cv | 0.18 |
| Vibrational entropy (J/(K mol of atoms)) | supercell, mesh and strain | 32.69 − 32.75 | −0.06 |
| Static bulk modulus (GPa) | supercell, mesh and strain | 51.58 − 51.61 | −0.03 |

A value's bar is the root of the sum of the squares of its changes, and at least one in the last place that is printed.

### The polymorph's values

| At 300 K | Value | Error bar | The bar covers |
| --- | --- | --- | --- |
| Volume expansion, first order (10⁻⁶/K) | 40.9 | ±12.0 | supercell, mesh and strain |
| Grüneisen parameter, αBV/Cv | 0.99 | ±0.29 | supercell, mesh and strain |
| Cp (J/(K mol of atoms)) | 23.31 | ±0.25 | supercell, mesh and strain; the expansion's bar |
| Vibrational entropy (J/(K mol of atoms)) | 32.75 | ±0.06 | supercell, mesh and strain |
| Static bulk modulus (GPa) | 51.6 | ±0.1 | supercell, mesh and strain |
| Cp (J/(g K)) | 0.444 | ±0.005 | supercell, mesh and strain; the expansion's bar |
| Debye temperature of the hot limit, from the mean square frequency (K) | 383 | not calculated | nothing |

The linear expansion of S613 at 300 K, to first order and in 10⁻⁶/K, is:

| Run | Along a | Along b | Along c | Least principal value | Middle | Greatest |
| --- | --- | --- | --- | --- | --- | --- |
| Main | 22.0 | 15.1 | 4.0 | 3.4 | 15.5 | 22.1 |
| Repeated with other settings | 10.7 | 11.4 | 6.9 | 3.3 | 11.4 | 14.2 |

As a test, six supercells were drawn from the harmonic phonons' own distribution of displacements, with zero-point motion. This is the rms force that the harmonic constants miss in them, as a share of the whole, at the first of 100, 300 and 600 K where it passes 40%. The test's supercell is smaller than the phonons', and has harmonic constants of its own. A large share need not shift an element's mean frequency much.

| T (K) | All atoms of S613 | S | V | Fe | Te |
| --- | --- | --- | --- | --- | --- |
| 300 | 31% | 28% | 32% | 36% | 40% |
| 600 | 46% | 40% | 43% | 46% | 69% |

No bar covers anharmonicity beyond the quasi-harmonic level or the functional's error. The two runs' linear values differ by over half of their range, so the anisotropy isn't resolved. For S613 the route over volume gave too little to compare with, so the expansion's bar lacks the two theories' difference, which may be its largest part. With the force constants interpolated between the supercell's own wave vectors, S613 has imaginary modes down to 2.28i THz, which are left out of any sum that meets them. At q = (−1/5, 4/15, −4/15) in the conventional cell's reciprocal axes, interpolation gives 2.28i THz, and a supercell that holds that wave vector gives 2.28i THz. So the structure may distort when cold, and values that hang on the lowest modes are unsure. The potential has no spins, so magnetic order, its heat capacity and its coupling to the lattice are left out. In S613 46% of the rms force at 600 K isn't harmonic, so its values at that temperature and above are rough. For Te in S613 40% of the rms force isn't harmonic at 300 K, so that element's motion is rough from there. No separate long-range electric term is added to the phonons, so the splitting of longitudinal from transverse optical modes is missing at Γ and rough near it. Values above room temperature assume that the phase survives. The electrons' heat capacity is left out.

## Inelastic neutron scattering of polymorph S613

The phonons here are calculated in the learned interatomic potential that was used for the structure search.

A neutron that creates a phonon loses that phonon's energy, so the scattering at each momentum transfer Q maps the spectrum. For one mode of angular frequency ω and eigenvector e, the strength is |Σ b·exp(−Q·U·Q/2)·(Q·e)/√m|²·(n + 1)·ħ/(2ω). Σ runs over the primitive cell's N atoms, b is the natural element's coherent scattering length in pymatgen's table, U the atom's mean square displacement, m its mass and n the mode's occupation. The dynamical matrix is taken at Q with the atoms' positions in its phases, so e already holds the phase factor through which the atoms interfere. S(Q, E) is the sum of the strengths in an energy bin, averaged over the directions of Q, and divided by N and by the bin's width. Modes under 0.1 THz are left out.

### Polymorph S613

The phonons are the learned potential's, from a supercell of 2448 atoms. In each of 40 shells of Q, 0.25 1/Å thick, 100 vectors were drawn at random. The table gives S(Q, E) in thousandths of fm² per meV and atom, averaged over ranges of Q in 1/Å. Empty rows are skipped. Below the optical modes the scattering comes from few of the vectors, and is the least sure. Warming fills the low modes, but its thermal factor also weakens every one-phonon line, so the warm spectrum can lie under the cold one at high energies.

| Energy (meV) | 20 K, Q 0 to 2 | 20 K, Q 2 to 4 | 20 K, Q 4 to 6 | 20 K, Q 6 to 8 | 20 K, Q 8 to 10 | 300 K, Q 2 to 10 |
| --- | --- | --- | --- | --- | --- | --- |
| 0.0 to 1.1 | 1.2 | 17.3 | 47.5 | 89.4 | 129.5 | 255.2 |
| 1.1 to 2.2 | 0.9 | 12.7 | 50.8 | 71.0 | 103.8 | 213.7 |
| 2.2 to 3.2 | 1.4 | 14.3 | 41.2 | 77.7 | 111.1 | 170.3 |
| 3.2 to 4.3 | 2.0 | 20.0 | 55.4 | 106.6 | 136.2 | 177.7 |
| 4.3 to 5.4 | 1.6 | 16.4 | 47.0 | 71.6 | 79.1 | 124.7 |
| 5.4 to 6.5 | 1.8 | 19.8 | 58.5 | 86.7 | 127.0 | 153.2 |
| 6.5 to 7.6 | 1.5 | 19.7 | 46.3 | 82.7 | 122.7 | 134.3 |
| 7.6 to 8.7 | 2.2 | 21.1 | 59.9 | 103.3 | 132.9 | 156.2 |
| 8.7 to 9.7 | 5.4 | 51.5 | 131.3 | 224.0 | 362.2 | 371.3 |
| 9.7 to 10.8 | 8.1 | 75.4 | 194.1 | 301.2 | 481.4 | 480.7 |
| 10.8 to 11.9 | 7.3 | 64.9 | 159.2 | 290.6 | 429.6 | 395.6 |
| 11.9 to 13.0 | 6.9 | 63.3 | 160.2 | 288.2 | 426.0 | 369.3 |
| 13.0 to 14.1 | 4.3 | 45.2 | 118.8 | 229.3 | 323.3 | 265.8 |
| 14.1 to 15.1 | 5.2 | 58.7 | 156.5 | 285.0 | 406.5 | 319.2 |
| 15.1 to 16.2 | 4.8 | 53.4 | 136.7 | 260.7 | 378.6 | 278.3 |
| 16.2 to 17.3 | 5.1 | 45.1 | 114.5 | 204.2 | 305.3 | 216.6 |
| 17.3 to 18.4 | 4.2 | 26.9 | 63.2 | 107.0 | 185.4 | 117.4 |
| 18.4 to 19.5 | 3.4 | 25.4 | 57.5 | 109.2 | 159.1 | 103.7 |
| 19.5 to 20.6 | 4.3 | 24.7 | 59.5 | 119.0 | 168.8 | 105.5 |
| 20.6 to 21.6 | 1.9 | 11.4 | 27.1 | 45.7 | 86.2 | 45.4 |
| 21.6 to 22.7 | 1.9 | 10.9 | 20.6 | 44.4 | 77.2 | 34.6 |
| 22.7 to 23.8 | 0.3 | 2.3 | 6.5 | 10.3 | 26.0 | 11.0 |
| 23.8 to 24.9 | 0.8 | 7.0 | 15.1 | 28.8 | 42.6 | 25.2 |
| 24.9 to 26.0 | 0.9 | 5.0 | 15.3 | 28.1 | 42.5 | 23.9 |
| 26.0 to 27.0 | 0.7 | 4.2 | 11.7 | 24.0 | 30.8 | 18.4 |
| 27.0 to 28.1 | 0.9 | 3.8 | 11.3 | 20.4 | 29.6 | 16.7 |
| 28.1 to 29.2 | 0.8 | 3.8 | 11.4 | 21.1 | 33.5 | 17.4 |
| 29.2 to 30.3 | 0.9 | 4.2 | 14.3 | 24.6 | 38.4 | 19.9 |
| 30.3 to 31.4 | 1.4 | 5.1 | 16.3 | 32.1 | 49.1 | 24.8 |
| 31.4 to 32.5 | 1.8 | 6.1 | 19.8 | 36.9 | 56.1 | 28.2 |
| 32.5 to 33.5 | 1.8 | 5.0 | 17.4 | 29.8 | 44.5 | 22.7 |
| 33.5 to 34.6 | 1.5 | 5.0 | 15.3 | 29.2 | 48.7 | 22.5 |
| 34.6 to 35.7 | 1.7 | 5.7 | 16.7 | 35.1 | 52.4 | 25.0 |
| 35.7 to 36.8 | 1.4 | 5.9 | 13.9 | 28.6 | 46.8 | 21.4 |
| 36.8 to 37.9 | 1.3 | 5.4 | 13.7 | 25.7 | 42.1 | 19.7 |
| 37.9 to 38.9 | 1.2 | 4.0 | 10.8 | 21.6 | 32.3 | 15.7 |
| 38.9 to 40.0 | 1.3 | 3.8 | 12.5 | 22.7 | 32.8 | 16.1 |
| 40.0 to 41.1 | 0.3 | 1.4 | 3.6 | 6.8 | 11.2 | 5.0 |
| 41.1 to 42.2 | 0.1 | 0.4 | 1.0 | 1.8 | 2.9 | 1.3 |

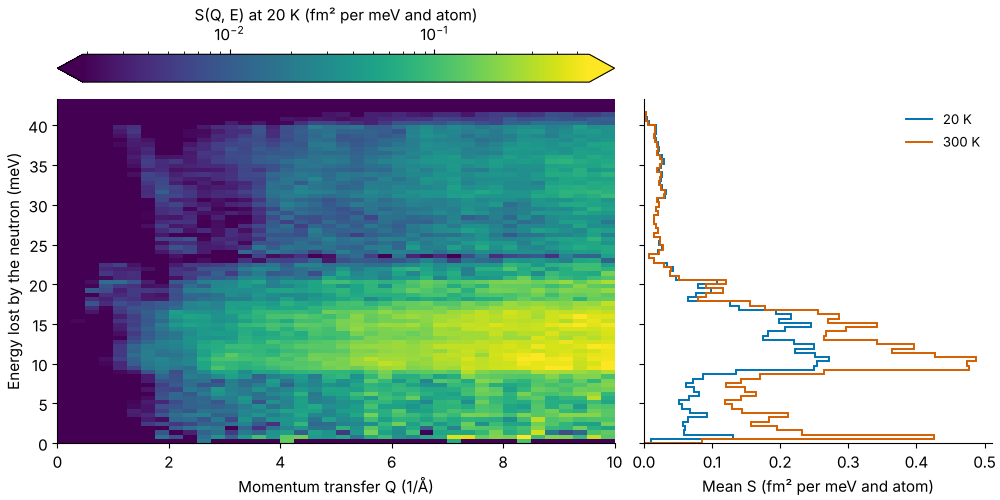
The coherent one-phonon scattering by a powder of S613 at 20 K (left, on a logarithmic scale), and its mean over Q from 2 to 10 1/Å at two temperatures (right). The speckle comes from sampling 100 vectors in each shell of Q.

These are the peaks of the mean spectrum at 20 K. A peak is a bin, 0.54 meV wide, that stands over three combined standard errors above the dip between it and any higher one. The search starts after the first bin that lies wholly above 0.1 THz, and at most the ten highest are listed.

| Energy (meV) | THz | S (fm² per meV and atom) | Standard error of S over ten batches of directions |
| --- | --- | --- | --- |
| 3.5 | 0.85 | 0.0919 | ±0.0046 |
| 10.5 | 2.55 | 0.2713 | ±0.0070 |
| 12.2 | 2.94 | 0.2493 | ±0.0065 |
| 14.9 | 3.60 | 0.2457 | ±0.0035 |
| 19.2 | 4.64 | 0.0989 | ±0.0039 |
| 20.3 | 4.90 | 0.1067 | ±0.0051 |
| 24.6 | 5.95 | 0.0260 | ±0.0007 |
| 26.8 | 6.47 | 0.0208 | ±0.0012 |
| 31.6 | 7.65 | 0.0326 | ±0.0010 |
| 35.4 | 8.57 | 0.0295 | ±0.0007 |

### Limits

As a test, six supercells were drawn from the harmonic phonons' own distribution of displacements, with zero-point motion. This is the rms force that the harmonic constants miss in them, as a share of the whole, at the first of 100, 300 and 600 K where it passes 40%. The test's supercell is smaller than the phonons', and has harmonic constants of its own. A large share need not shift an element's mean frequency much.

| T (K) | All atoms of S613 | S | V | Fe | Te |
| --- | --- | --- | --- | --- | --- |
| 300 | 31% | 28% | 32% | 36% | 40% |
| 600 | 46% | 40% | 43% | 46% | 69% |

The bars cover the sampling alone. Incoherent scattering, absorption, scattering by several phonons and the modes' widths are left out, as is which Q and E an instrument can reach. With the force constants interpolated between the supercell's own wave vectors, S613 has imaginary modes down to 2.28i THz, which are left out of any sum that meets them. At q = (−1/5, 4/15, −4/15) in the conventional cell's reciprocal axes, interpolation gives 2.28i THz, and a supercell that holds that wave vector gives 2.28i THz. So the structure may distort when cold, and values that hang on the lowest modes are unsure. In S613 46% of the rms force at 600 K isn't harmonic, so its values at that temperature and above are rough. For Te in S613 40% of the rms force isn't harmonic at 300 K, so that element's motion is rough from there. No separate long-range electric term is added to the phonons, so the splitting of longitudinal from transverse optical modes is missing at Γ and rough near it. The potential has no spins, and magnetic scattering is left out.

## Powder patterns and thermal motion of polymorph S613

DFT here is VASP in r²SCAN+rVV10.

The phonons here are calculated in the learned interatomic potential that was used for the structure search.

A powder pattern is how a laboratory would recognise the phase. The lines' places follow from the cell by Bragg's law, λ = 2d sin θ, and their strengths from the structure factor F = Σ f·exp(−2π² g·U·g)·exp(2πi g·r), summed over the atoms. Here g is the reciprocal vector of length 1/d, r an atom's place, U its tensor of mean square displacements, and f its scattering strength. For X-rays f starts at the atomic number and falls with sin θ/λ, and for neutrons it's a fixed length, which doesn't grow with the atomic number. Both come from standard tables for neutral, natural atoms. The wavelength is set to λ = 1.5406 Å (copper Kα₁) throughout.

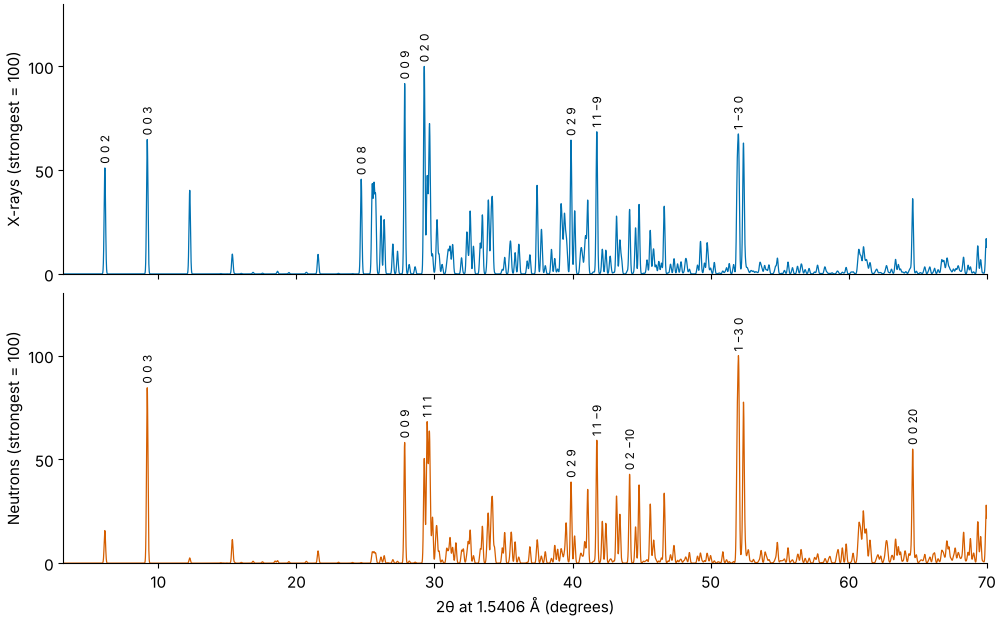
The calculated powder pattern of S613, for X-rays (top) and neutrons (bottom). Lines are given a full width of 0.12°, and some strong peaks are labelled, in the conventional cell of S613, by the reflection that adds the most at their top.

### Polymorph S613

DFT's static cell, in P1, has a = 3.467, b = 6.075 and c = 28.802 Å, with α = 87.6°, β = 88.9° and γ = 89.9°. The thermal strain comes from the learned potential's phonons in twelve strained cells. To first order it is the elastic compliance times Σ E·γ/V, where E is a mode's energy with its zero-point part, γ its Grüneisen tensor and V the volume. At 300 K that gives 0.74%, 0.51% and 0.17% along a, b and c. The cell then has a = 3.492, b = 6.106 and c = 28.852 Å, with α = 87.5°, β = 88.9° and γ = 89.9°, which is 1.4% larger in volume. The fractional coordinates are left as DFT's.

#### Thermal motion

An atom of mass m has U = Σ E·e·e*/(m·ω²), averaged over the mesh's wave vectors and summed over the branches, where E is a mode's energy with its zero-point part and e the atom's part of its eigenvector. These come from the learned potential's harmonic phonons, on a mesh of 20×10×2. A finite mesh misses a little of the longest waves' motion. At 300 K the distinct sites have the following, in Å², with B = 8π²U for the mean.

| Element and Wyckoff letter | x | y | z | Least U | Middle | Greatest | Mean U | B |
| --- | --- | --- | --- | --- | --- | --- | --- | --- |
| S a | 0.0826 | 0.7011 | 0.8458 | 0.0098 | 0.0099 | 0.0108 | 0.0102 | 0.81 |
| S a | 0.6844 | 0.6420 | 0.1464 | 0.0099 | 0.0101 | 0.0103 | 0.0101 | 0.80 |
| S a | 0.5789 | 0.5438 | 0.7473 | 0.0074 | 0.0075 | 0.0078 | 0.0076 | 0.60 |
| S a | 0.1755 | 0.4600 | 0.2432 | 0.0073 | 0.0074 | 0.0079 | 0.0075 | 0.60 |
| S a | 0.0969 | 0.7164 | 0.6509 | 0.0072 | 0.0073 | 0.0090 | 0.0078 | 0.62 |
| S a | 0.6516 | 0.5998 | 0.3430 | 0.0082 | 0.0084 | 0.0092 | 0.0086 | 0.68 |
| S a | 0.1143 | 0.0594 | 0.5468 | 0.0071 | 0.0072 | 0.0089 | 0.0077 | 0.61 |
| S a | 0.6314 | 0.2528 | 0.4454 | 0.0071 | 0.0072 | 0.0088 | 0.0077 | 0.61 |
| S a | 0.5557 | 0.1985 | 0.8451 | 0.0101 | 0.0103 | 0.0105 | 0.0103 | 0.81 |
| S a | 0.1921 | 0.1431 | 0.1470 | 0.0097 | 0.0097 | 0.0107 | 0.0100 | 0.79 |
| S a | 0.0869 | 0.0462 | 0.7484 | 0.0074 | 0.0075 | 0.0081 | 0.0076 | 0.60 |
| S a | 0.6694 | 0.9565 | 0.2433 | 0.0073 | 0.0074 | 0.0077 | 0.0075 | 0.59 |
| S a | 0.5939 | 0.2175 | 0.6439 | 0.0072 | 0.0073 | 0.0090 | 0.0078 | 0.62 |
| S a | 0.1641 | 0.1058 | 0.3415 | 0.0081 | 0.0084 | 0.0092 | 0.0086 | 0.68 |
| S a | 0.6086 | 0.5646 | 0.5449 | 0.0071 | 0.0072 | 0.0089 | 0.0077 | 0.61 |
| S a | 0.1323 | 0.7525 | 0.4436 | 0.0071 | 0.0072 | 0.0088 | 0.0077 | 0.61 |
| V a | 0.0581 | 0.3795 | 0.8013 | 0.0097 | 0.0136 | 0.0140 | 0.0124 | 0.98 |
| V a | 0.6860 | 0.3021 | 0.1905 | 0.0099 | 0.0124 | 0.0138 | 0.0120 | 0.95 |
| V a | 0.5929 | 0.8674 | 0.8000 | 0.0098 | 0.0127 | 0.0143 | 0.0123 | 0.97 |
| V a | 0.1751 | 0.8009 | 0.1897 | 0.0098 | 0.0132 | 0.0136 | 0.0122 | 0.96 |
| Fe a | 0.0828 | 0.3438 | 0.6961 | 0.0099 | 0.0123 | 0.0129 | 0.0117 | 0.92 |
| Fe a | 0.6721 | 0.2832 | 0.2880 | 0.0114 | 0.0122 | 0.0124 | 0.0120 | 0.95 |
| Fe a | 0.0967 | 0.4140 | 0.5980 | 0.0098 | 0.0119 | 0.0123 | 0.0113 | 0.90 |
| Fe a | 0.1436 | 0.4199 | 0.3946 | 0.0109 | 0.0121 | 0.0126 | 0.0119 | 0.94 |
| Fe a | 0.1171 | 0.4023 | 0.4955 | 0.0098 | 0.0118 | 0.0122 | 0.0113 | 0.89 |
| Fe a | 0.5918 | 0.9107 | 0.6985 | 0.0100 | 0.0123 | 0.0123 | 0.0115 | 0.91 |
| Fe a | 0.1588 | 0.7825 | 0.2920 | 0.0113 | 0.0124 | 0.0131 | 0.0122 | 0.97 |
| Fe a | 0.6067 | 0.8660 | 0.5961 | 0.0098 | 0.0120 | 0.0122 | 0.0113 | 0.89 |
| Fe a | 0.6388 | 0.9384 | 0.3945 | 0.0109 | 0.0121 | 0.0124 | 0.0118 | 0.93 |
| Fe a | 0.6243 | 0.9081 | 0.4952 | 0.0098 | 0.0118 | 0.0120 | 0.0112 | 0.89 |
| Te a | 0.5538 | 0.4412 | 0.9446 | 0.0132 | 0.0193 | 0.0836 | 0.0387 | 3.06 |
| Te a | 0.5400 | 0.4248 | 0.0421 | 0.0135 | 0.0196 | 0.0760 | 0.0364 | 2.87 |
| Te a | 0.5515 | 0.9234 | 0.0424 | 0.0132 | 0.0194 | 0.0822 | 0.0383 | 3.02 |
| Te a | 0.5617 | 0.9475 | 0.9449 | 0.0134 | 0.0197 | 0.0727 | 0.0353 | 2.79 |

| T (K) | Mean U of S | Mean U of V | Mean U of Fe | Mean U of Te |
| --- | --- | --- | --- | --- |
| 0 | 0.0026 | 0.0027 | 0.0026 | 0.0024 |
| 100 | 0.0037 | 0.0047 | 0.0045 | 0.0127 |
| 200 | 0.0059 | 0.0084 | 0.0079 | 0.0249 |
| 300 | 0.0084 | 0.0122 | 0.0116 | 0.0372 |
| 400 | 0.0110 | 0.0161 | 0.0154 | 0.0495 |
| 600 | 0.0162 | 0.0241 | 0.0229 | 0.0742 |
| 900 | 0.0241 | 0.0360 | 0.0342 | 0.1112 |

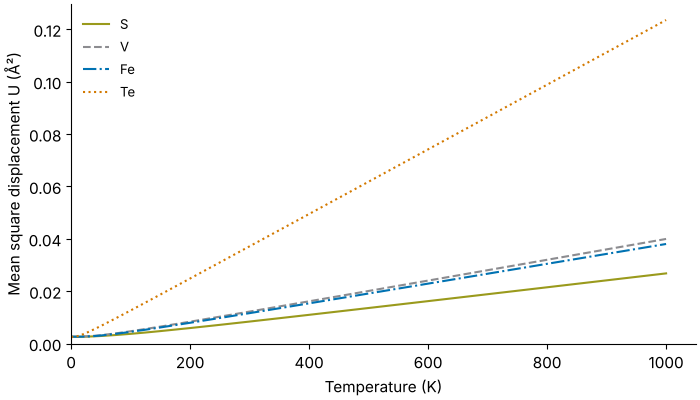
The harmonic mean square displacement along one direction in S613, averaged over directions and over each element's atoms. What remains at 0 K is zero-point motion.

#### The strongest X-ray line, worked through

For 0 2 0, d = 3.0502 Å, so 2θ = 29.26° and sin θ/λ = 0.1639 per Å. Each element's sum is over its atoms in the calculated cell of 34, and holds their phases and thermal factors.

| Element | f (electrons) | Sum, real part | Imaginary part |
| --- | --- | --- | --- |
| S | 12.15 | −0.471 | 7.132 |
| V | 18.18 | −1.590 | −3.111 |
| Fe | 21.31 | 0.554 | −7.699 |
| Te | 43.92 | 2.576 | −2.798 |

Adding f times each sum gives |F| = 272.3 electrons. The line's strength is |F|² times the number of equivalent reflections, 2, times the Lorentz and polarisation factor (1 + cos²2θ)/(sin²θ·cos θ) = 28.5. Neutrons have the same form without the factor 1 + cos²2θ.

#### Lines

From 2θ = 3.1° to 70°, 339 distinct reflections reach 1% of the strongest for X-rays or for neutrons. These are the 150 strongest. Reflections that overlap are listed apart.

| h k l | d (Å) | 2θ (°) | Equivalents | X-ray F (electrons) | X-ray strength (strongest = 100) | Neutron F (fm) | Neutron strength (strongest = 100) |
| --- | --- | --- | --- | --- | --- | --- | --- |
| 0 0 2 | 14.4096 | 6.13 | 2 | 41.1 | 55.5 | 8.9 | 18.6 |
| 0 0 3 | 9.6064 | 9.20 | 2 | 69.5 | 70.4 | 31.0 | 100.0 |
| 0 0 4 | 7.2048 | 12.27 | 2 | 73.4 | 43.7 | 7.1 | 3.0 |
| 0 0 5 | 5.7639 | 15.36 | 2 | 44.9 | 10.4 | 18.9 | 13.5 |
| 0 0 7 | 4.1170 | 21.57 | 2 | 63.0 | 10.2 | 18.9 | 6.9 |
| 0 0 8 | 3.6024 | 24.69 | 2 | 160.2 | 49.6 | 4.7 | 0.3 |
| 1 0 0 | 3.4916 | 25.49 | 2 | 158.0 | 45.1 | 20.1 | 5.7 |
| 1 0 1 | 3.4741 | 25.62 | 2 | 155.9 | 43.4 | 20.1 | 5.7 |
| 1 0 −1 | 3.4585 | 25.74 | 2 | 147.3 | 38.4 | 19.7 | 5.4 |
| 1 0 2 | 3.4081 | 26.13 | 2 | 133.2 | 30.4 | 16.1 | 3.5 |
| 1 0 −2 | 3.3788 | 26.36 | 2 | 130.0 | 28.4 | 18.0 | 4.3 |
| 1 0 3 | 3.3016 | 26.98 | 2 | 98.9 | 15.7 | 12.6 | 2.0 |
| 1 0 −3 | 3.2619 | 27.32 | 2 | 87.3 | 11.9 | 9.2 | 1.1 |
| 0 0 9 | 3.2021 | 27.84 | 2 | 257.8 | 99.6 | 76.0 | 68.8 |
| 0 2 0 | 3.0502 | 29.26 | 2 | 272.3 | 100.0 | 70.2 | 53.5 |
| 0 2 1 | 3.0471 | 29.29 | 2 | 86.1 | 10.0 | 25.6 | 7.1 |
| 1 1 0 | 3.0321 | 29.43 | 2 | 93.0 | 11.5 | 48.1 | 24.8 |
| 1 −1 0 | 3.0286 | 29.47 | 2 | 111.8 | 16.6 | 50.7 | 27.5 |
| 1 1 1 | 3.0274 | 29.48 | 2 | 133.1 | 23.5 | 53.4 | 30.4 |
| 0 2 −1 | 3.0195 | 29.56 | 2 | 90.2 | 10.7 | 39.3 | 16.4 |
| −1 1 1 | 3.0137 | 29.62 | 2 | 133.7 | 23.5 | 56.4 | 33.7 |
| 0 2 2 | 3.0107 | 29.65 | 2 | 176.3 | 40.7 | 42.1 | 18.8 |
| 1 −1 1 | 3.0103 | 29.65 | 2 | 88.6 | 10.3 | 39.7 | 16.7 |
| 1 1 −1 | 3.0036 | 29.72 | 2 | 94.5 | 11.6 | 33.3 | 11.7 |
| 1 1 2 | 2.9901 | 29.86 | 2 | 88.7 | 10.2 | 49.8 | 25.9 |
| −1 1 2 | 2.9670 | 30.10 | 2 | 58.2 | 4.3 | 33.9 | 11.8 |
| 1 −1 2 | 2.9607 | 30.16 | 2 | 40.5 | 2.1 | 25.3 | 6.6 |
| 0 2 −2 | 2.9580 | 30.19 | 2 | 142.1 | 25.5 | 33.0 | 11.1 |
| 0 2 3 | 2.9444 | 30.33 | 2 | 89.3 | 9.9 | 14.4 | 2.1 |
| −1 1 3 | 2.8928 | 30.89 | 2 | 61.4 | 4.5 | 28.6 | 8.0 |
| 0 0 10 | 2.8819 | 31.01 | 2 | 83.6 | 8.3 | 22.9 | 5.1 |
| 0 2 −3 | 2.8713 | 31.12 | 2 | 107.7 | 13.7 | 38.3 | 14.1 |
| 0 2 4 | 2.8538 | 31.32 | 2 | 105.5 | 13.0 | 28.7 | 7.8 |
| 1 1 4 | 2.8335 | 31.55 | 2 | 11.9 | 0.2 | 35.1 | 11.6 |
| −1 1 4 | 2.7972 | 31.97 | 2 | 67.0 | 5.0 | 26.1 | 6.3 |
| 1 −1 4 | 2.7867 | 32.09 | 2 | 13.4 | 0.2 | 29.0 | 7.7 |
| 0 2 −4 | 2.7659 | 32.34 | 2 | 138.8 | 20.9 | 21.1 | 4.0 |
| 1 1 −4 | 2.7574 | 32.44 | 2 | 80.6 | 7.0 | 35.9 | 11.5 |
| 0 2 5 | 2.7459 | 32.58 | 2 | 175.1 | 32.8 | 45.9 | 18.6 |
| 1 1 5 | 2.7265 | 32.82 | 2 | 117.4 | 14.5 | 22.1 | 4.3 |
| −1 1 5 | 2.6869 | 33.32 | 2 | 101.8 | 10.6 | 29.0 | 7.1 |
| 1 −1 5 | 2.6752 | 33.47 | 2 | 174.5 | 30.7 | 49.8 | 20.9 |
| 0 2 −5 | 2.6486 | 33.82 | 2 | 72.5 | 5.2 | 35.0 | 10.2 |
| 1 1 −5 | 2.6423 | 33.90 | 2 | 183.1 | 32.9 | 55.1 | 25.0 |
| 1 0 −7 | 2.6385 | 33.95 | 2 | 85.7 | 7.2 | 10.7 | 0.9 |
| 0 2 6 | 2.6272 | 34.10 | 2 | 163.8 | 26.0 | 55.0 | 24.6 |
| 0 0 11 | 2.6199 | 34.20 | 2 | 190.6 | 35.0 | 63.6 | 32.7 |
| 1 1 6 | 2.6091 | 34.34 | 2 | 21.7 | 0.4 | 33.2 | 8.8 |
| −1 1 6 | 2.5680 | 34.91 | 2 | 50.7 | 2.4 | 33.3 | 8.7 |
| 1 −1 6 | 2.5558 | 35.08 | 2 | 97.5 | 8.7 | 47.5 | 17.4 |
| 1 0 8 | 2.5312 | 35.44 | 2 | 98.9 | 8.7 | 12.4 | 1.2 |
| 0 2 −6 | 2.5255 | 35.52 | 2 | 124.2 | 13.7 | 34.1 | 8.8 |
| 1 1 −6 | 2.5210 | 35.58 | 2 | 41.6 | 1.5 | 41.0 | 12.7 |
| 0 2 7 | 2.5036 | 35.84 | 2 | 113.1 | 11.1 | 40.4 | 12.1 |
| 1 1 7 | 2.4870 | 36.09 | 2 | 99.3 | 8.4 | 18.7 | 2.6 |
| 1 0 −8 | 2.4839 | 36.13 | 2 | 101.8 | 8.8 | 13.0 | 1.2 |
| −1 1 7 | 2.4458 | 36.72 | 2 | 90.5 | 6.7 | 7.5 | 0.4 |
| 1 −1 7 | 2.4335 | 36.91 | 2 | 110.9 | 10.0 | 36.5 | 9.4 |
| 0 0 12 | 2.4016 | 37.42 | 2 | 142.2 | 16.0 | 16.0 | 1.8 |
| 0 2 −7 | 2.4013 | 37.42 | 2 | 170.5 | 23.0 | 30.9 | 6.5 |
| 1 1 −7 | 2.3983 | 37.47 | 2 | 120.0 | 11.4 | 31.3 | 6.7 |
| 1 0 9 | 2.3824 | 37.73 | 2 | 140.9 | 15.4 | 22.4 | 3.4 |
| 0 2 8 | 2.3795 | 37.78 | 2 | 116.7 | 10.5 | 11.7 | 0.9 |
| 1 1 8 | 2.3645 | 38.03 | 2 | 75.2 | 4.3 | 31.2 | 6.5 |
| 1 0 −9 | 2.3381 | 38.47 | 2 | 131.4 | 12.8 | 20.4 | 2.7 |
| −1 1 8 | 2.3242 | 38.71 | 2 | 104.8 | 8.0 | 39.6 | 10.1 |
| 1 −1 8 | 2.3122 | 38.92 | 2 | 59.8 | 2.6 | 35.2 | 7.9 |
| 1 2 1 | 2.2996 | 39.14 | 2 | 140.6 | 14.2 | 22.5 | 3.2 |
| 1 2 0 | 2.2986 | 39.16 | 2 | 141.4 | 14.3 | 22.5 | 3.2 |
| 1 −2 0 | 2.2956 | 39.21 | 2 | 136.8 | 13.3 | 22.0 | 3.1 |
| −1 2 1 | 2.2920 | 39.28 | 2 | 131.4 | 12.3 | 20.4 | 2.6 |
| 1 2 2 | 2.2861 | 39.38 | 2 | 117.4 | 9.7 | 16.5 | 1.7 |
| 1 −2 1 | 2.2846 | 39.41 | 2 | 133.9 | 12.6 | 19.6 | 2.4 |
| 1 2 −1 | 2.2832 | 39.43 | 2 | 115.6 | 9.4 | 15.1 | 1.4 |
| 0 2 −8 | 2.2793 | 39.50 | 2 | 110.6 | 8.6 | 26.8 | 4.5 |
| 1 1 −8 | 2.2775 | 39.54 | 2 | 98.9 | 6.8 | 54.0 | 18.1 |
| −1 2 2 | 2.2742 | 39.60 | 2 | 116.9 | 9.5 | 17.0 | 1.8 |
| 1 −2 2 | 2.2598 | 39.86 | 2 | 94.9 | 6.2 | 6.7 | 0.3 |
| 0 2 9 | 2.2583 | 39.89 | 2 | 293.6 | 59.1 | 86.2 | 45.5 |
| 1 1 9 | 2.2447 | 40.14 | 2 | 144.4 | 14.1 | 44.1 | 11.7 |
| 1 0 10 | 2.2435 | 40.16 | 2 | 143.5 | 13.9 | 20.8 | 2.6 |
| −1 2 3 | 2.2431 | 40.17 | 2 | 94.4 | 6.0 | 16.1 | 1.6 |
| 1 −2 3 | 2.2225 | 40.56 | 2 | 99.4 | 6.5 | 22.6 | 3.0 |
| 1 2 4 | 2.2191 | 40.62 | 2 | 96.0 | 6.1 | 23.7 | 3.3 |
| 0 0 13 | 2.2169 | 40.67 | 2 | 97.5 | 6.2 | 12.6 | 0.9 |
| −1 1 9 | 2.2062 | 40.87 | 2 | 114.7 | 8.5 | 42.8 | 10.7 |
| 1 0 −10 | 2.2023 | 40.95 | 2 | 142.4 | 13.1 | 23.0 | 3.1 |
| 1 −1 9 | 2.1946 | 41.10 | 2 | 243.4 | 38.0 | 84.9 | 41.8 |
| 0 2 −9 | 2.1620 | 41.74 | 2 | 230.4 | 32.9 | 69.5 | 27.2 |
| 1 1 −9 | 2.1610 | 41.76 | 2 | 262.2 | 42.6 | 88.2 | 43.9 |
| 0 2 10 | 2.1419 | 42.16 | 2 | 145.9 | 12.9 | 65.5 | 23.8 |
| 1 1 10 | 2.1297 | 42.41 | 2 | 144.1 | 12.4 | 64.4 | 22.7 |
| 1 0 11 | 2.1148 | 42.72 | 2 | 119.7 | 8.4 | 14.7 | 1.2 |
| −1 1 10 | 2.0933 | 43.18 | 2 | 229.2 | 30.2 | 84.8 | 38.2 |
| 1 −1 10 | 2.0823 | 43.42 | 2 | 173.9 | 17.2 | 72.6 | 27.7 |
| 1 0 −11 | 2.0769 | 43.54 | 2 | 120.6 | 8.2 | 14.6 | 1.1 |
| 0 2 −10 | 2.0506 | 44.13 | 2 | 217.5 | 25.9 | 81.6 | 34.0 |
| 1 1 −10 | 2.0503 | 44.13 | 2 | 118.8 | 7.7 | 56.9 | 16.6 |
| 0 2 11 | 2.0317 | 44.56 | 2 | 212.1 | 24.1 | 63.8 | 20.5 |
| 1 1 11 | 2.0208 | 44.81 | 2 | 260.3 | 35.8 | 94.4 | 44.4 |
| 1 0 12 | 1.9964 | 45.39 | 2 | 119.4 | 7.3 | 19.8 | 1.9 |
| −1 1 11 | 1.9866 | 45.63 | 2 | 197.4 | 19.8 | 81.8 | 32.3 |
| 1 −1 11 | 1.9763 | 45.88 | 2 | 140.0 | 9.8 | 47.3 | 10.7 |
| 1 0 −12 | 1.9615 | 46.25 | 2 | 115.3 | 6.5 | 16.2 | 1.2 |
| 1 1 −11 | 1.9461 | 46.63 | 2 | 136.7 | 9.0 | 49.6 | 11.4 |
| 0 2 −11 | 1.9460 | 46.64 | 2 | 232.3 | 26.1 | 76.9 | 27.5 |
| 1 1 12 | 1.9185 | 47.35 | 2 | 70.0 | 2.3 | 40.7 | 7.5 |
| 1 2 −8 | 1.8992 | 47.86 | 2 | 117.2 | 6.3 | 20.8 | 1.9 |
| 1 −1 12 | 1.8769 | 48.46 | 2 | 75.2 | 2.5 | 37.2 | 6.0 |
| 0 2 −12 | 1.8482 | 49.26 | 2 | 139.9 | 8.4 | 21.0 | 1.9 |
| 1 −2 9 | 1.8479 | 49.27 | 2 | 119.7 | 6.1 | 17.0 | 1.2 |
| 0 2 13 | 1.8316 | 49.74 | 2 | 189.9 | 15.0 | 35.8 | 5.3 |
| −1 2 10 | 1.8137 | 50.27 | 2 | 121.5 | 6.0 | 17.9 | 1.3 |
| 1 3 1 | 1.7600 | 51.91 | 2 | 307.1 | 35.7 | 115.9 | 52.2 |
| 1 3 0 | 1.7582 | 51.97 | 2 | 220.9 | 18.4 | 90.5 | 31.7 |
| 1 −3 0 | 1.7561 | 52.03 | 2 | 313.3 | 37.0 | 115.8 | 51.9 |
| −1 3 1 | 1.7559 | 52.04 | 2 | 214.8 | 17.4 | 92.7 | 33.2 |
| 1 3 2 | 1.7552 | 52.06 | 2 | 38.7 | 0.6 | 40.0 | 6.2 |
| 2 0 0 | 1.7458 | 52.36 | 2 | 372.7 | 51.6 | 127.6 | 62.4 |
| 2 0 1 | 1.7446 | 52.40 | 2 | 197.7 | 14.5 | 93.0 | 33.0 |
| −1 2 11 | 1.7443 | 52.41 | 2 | 130.0 | 6.3 | 20.1 | 1.6 |
| 0 2 14 | 1.7418 | 52.49 | 2 | 110.6 | 4.5 | 42.6 | 6.9 |
| −1 1 14 | 1.7067 | 53.66 | 2 | 93.6 | 3.1 | 42.2 | 6.6 |
| 0 2 −14 | 1.6728 | 54.84 | 2 | 155.3 | 8.1 | 51.2 | 9.3 |
| 1 1 15 | 1.6516 | 55.60 | 2 | 134.3 | 5.8 | 46.7 | 7.6 |
| 1 3 −8 | 1.5515 | 59.54 | 2 | 48.2 | 0.6 | 47.7 | 7.1 |
| 2 0 9 | 1.5451 | 59.81 | 2 | 102.9 | 2.9 | 51.2 | 8.1 |
| 0 4 0 | 1.5251 | 60.67 | 2 | 143.5 | 5.5 | 49.2 | 7.3 |
| 0 4 2 | 1.5236 | 60.74 | 2 | 180.2 | 8.6 | 65.9 | 13.2 |
| 1 −3 9 | 1.5218 | 60.82 | 2 | 71.9 | 1.4 | 47.6 | 6.9 |
| 2 0 −9 | 1.5208 | 60.86 | 2 | 138.8 | 5.1 | 58.8 | 10.5 |
| 0 0 19 | 1.5168 | 61.04 | 2 | 70.7 | 1.3 | 66.4 | 13.3 |
| 2 2 0 | 1.5160 | 61.07 | 2 | 177.5 | 8.3 | 62.0 | 11.6 |
| 2 −2 0 | 1.5143 | 61.15 | 2 | 109.7 | 3.1 | 49.2 | 7.3 |
| 2 −2 1 | 1.5118 | 61.27 | 2 | 129.4 | 4.4 | 51.8 | 8.0 |
| −2 2 5 | 1.4665 | 63.37 | 2 | 131.5 | 4.2 | 49.4 | 7.0 |
| 2 0 11 | 1.4656 | 63.42 | 2 | 103.1 | 2.6 | 49.9 | 7.1 |
| 2 2 6 | 1.4618 | 63.60 | 2 | 128.7 | 4.0 | 52.3 | 7.7 |
| 0 4 −5 | 1.4587 | 63.75 | 2 | 101.7 | 2.5 | 46.5 | 6.1 |
| 0 0 20 | 1.4410 | 64.63 | 2 | 400.8 | 37.2 | 139.1 | 53.6 |
| 1 1 −18 | 1.3941 | 67.08 | 2 | 82.7 | 1.5 | 51.2 | 6.9 |
| 2 2 9 | 1.3908 | 67.26 | 2 | 126.9 | 3.4 | 57.8 | 8.8 |
| −2 2 9 | 1.3717 | 68.33 | 2 | 180.7 | 6.7 | 77.7 | 15.5 |
| 2 −2 9 | 1.3662 | 68.64 | 2 | 149.2 | 4.5 | 47.6 | 5.8 |
| 2 2 10 | 1.3633 | 68.81 | 2 | 129.1 | 3.4 | 71.7 | 13.1 |
| 0 4 −9 | 1.3542 | 69.34 | 2 | 258.7 | 13.4 | 86.3 | 18.7 |
| 1 −1 19 | 1.3534 | 69.39 | 2 | 95.9 | 1.8 | 49.6 | 6.2 |
| 2 2 −9 | 1.3505 | 69.55 | 2 | 184.9 | 6.8 | 77.0 | 14.8 |
| 0 4 11 | 1.3437 | 69.95 | 2 | 278.3 | 15.2 | 94.9 | 22.4 |
| −2 2 10 | 1.3434 | 69.97 | 2 | 119.4 | 2.8 | 59.9 | 8.9 |

### Limits

As a test, six supercells were drawn from the harmonic phonons' own distribution of displacements, with zero-point motion. This is the rms force that the harmonic constants miss in them, as a share of the whole, at the first of 100, 300 and 600 K where it passes 40%. The test's supercell is smaller than the phonons', and has harmonic constants of its own. A large share need not shift an element's mean frequency much.

| T (K) | All atoms of S613 | S | V | Fe | Te |
| --- | --- | --- | --- | --- | --- |
| 300 | 31% | 28% | 32% | 36% | 40% |
| 600 | 46% | 40% | 43% | 46% | 69% |

Texture, absorption, anomalous scattering and diffuse scattering are left out. The neutron pattern is the nuclei's alone, with no magnetic lines. With the force constants interpolated between the supercell's own wave vectors, S613 has imaginary modes down to 2.28i THz, which are left out of any sum that meets them. At q = (−1/5, 4/15, −4/15) in the conventional cell's reciprocal axes, interpolation gives 2.28i THz, and a supercell that holds that wave vector gives 2.28i THz. So the structure may distort when cold, and values that hang on the lowest modes are unsure. In S613 46% of the rms force at 600 K isn't harmonic, so its values at that temperature and above are rough. For Te in S613 40% of the rms force isn't harmonic at 300 K, so that element's motion is rough from there. No separate long-range electric term is added to the phonons, so the splitting of longitudinal from transverse optical modes is missing at Γ and rough near it. Fluorescence from Fe would raise the background at this wavelength (copper Kα₁).

DFT did not finish relaxing S613, so its peaks' angles, and their shifts in the learned potential's cell, are for a cell that isn't at DFT's minimum.

## Local structure and the atoms' vibrations of polymorph S613

The phonons here are calculated in the learned interatomic potential that was used for the structure search.

Total scattering and X-ray absorption fine structure see distances between atoms, blurred by vibration. Neighbours tend to move together, so the blur is less than their separate motions would give. For two atoms joined by the unit vector d, the mean square relative displacement is σ² = d·U₁·d + d·U₂·d − 2⟨(d·u₁)(d·u₂)⟩, where U is an atom's own mean square displacement and the last term is summed over all the phonons with their phases.

### Polymorph S613

The phonons are the learned potential's, from a supercell of 2448 atoms and a mesh of 20×10×2 wave vectors. Distances are those of its static structure, with no thermal expansion.

#### Near contacts

Each row is a set of contacts that symmetry makes equal, in the first shell of its two elements. Two elements are listed if their shortest distance is within 1.25 times the larger of their nearest-neighbour distances. A shell ends at the widest gap in their distances that begins within 1.35 times the shortest. σ² is in Å². The last column is the share of the two atoms' separate motion at 300 K that their moving together removes.

| Pair | Length (Å) | In the primitive cell | σ² at 20 K | σ² at 100 K | σ² at 200 K | σ² at 300 K | σ² at 450 K | σ² at 600 K | Correlation |
| --- | --- | --- | --- | --- | --- | --- | --- | --- | --- |
| V–S | 2.371 | 1 | 0.0030 | 0.0033 | 0.0043 | 0.0057 | 0.0079 | 0.0103 | 75% |
| V–S | 2.372 | 1 | 0.0030 | 0.0033 | 0.0043 | 0.0056 | 0.0079 | 0.0103 | 75% |
| V–S | 2.376 | 2 | 0.0030 | 0.0032 | 0.0042 | 0.0055 | 0.0077 | 0.0100 | 76% |
| V–S | 2.376 | 2 | 0.0030 | 0.0032 | 0.0042 | 0.0055 | 0.0077 | 0.0101 | 76% |
| V–S | 2.383 | 2 | 0.0031 | 0.0034 | 0.0044 | 0.0059 | 0.0082 | 0.0107 | 74% |
| V–S | 2.383 | 2 | 0.0031 | 0.0034 | 0.0044 | 0.0058 | 0.0082 | 0.0107 | 74% |
| V–S | 2.404 | 1 | 0.0031 | 0.0034 | 0.0044 | 0.0058 | 0.0082 | 0.0107 | 74% |
| V–S | 2.404 | 1 | 0.0031 | 0.0034 | 0.0044 | 0.0059 | 0.0083 | 0.0108 | 74% |
| V–S | 2.501 | 1 | 0.0037 | 0.0045 | 0.0065 | 0.0090 | 0.0129 | 0.0170 | 54% |
| V–S | 2.503 | 1 | 0.0037 | 0.0044 | 0.0064 | 0.0089 | 0.0128 | 0.0167 | 54% |
| V–S | 2.511 | 2 | 0.0037 | 0.0045 | 0.0066 | 0.0091 | 0.0132 | 0.0173 | 54% |
| V–S | 2.512 | 2 | 0.0037 | 0.0045 | 0.0065 | 0.0090 | 0.0129 | 0.0170 | 54% |
| V–S | 2.527 | 2 | 0.0038 | 0.0046 | 0.0067 | 0.0093 | 0.0134 | 0.0176 | 52% |
| V–S | 2.527 | 2 | 0.0038 | 0.0046 | 0.0068 | 0.0095 | 0.0137 | 0.0180 | 52% |
| V–S | 2.563 | 1 | 0.0040 | 0.0048 | 0.0072 | 0.0101 | 0.0145 | 0.0191 | 49% |
| V–S | 2.564 | 1 | 0.0040 | 0.0049 | 0.0074 | 0.0103 | 0.0148 | 0.0195 | 49% |
| Fe–S | 2.469 | 2 | 0.0037 | 0.0044 | 0.0064 | 0.0088 | 0.0127 | 0.0166 | 54% |
| Fe–S | 2.476 | 2 | 0.0040 | 0.0047 | 0.0069 | 0.0096 | 0.0138 | 0.0182 | 53% |
| Fe–S | 2.480 | 2 | 0.0038 | 0.0045 | 0.0066 | 0.0092 | 0.0132 | 0.0174 | 52% |
| Fe–S | 2.480 | 2 | 0.0038 | 0.0046 | 0.0067 | 0.0093 | 0.0135 | 0.0177 | 52% |
| Fe–S | 2.480 | 1 | 0.0038 | 0.0045 | 0.0067 | 0.0092 | 0.0133 | 0.0175 | 53% |
| Fe–S | 2.480 | 2 | 0.0038 | 0.0045 | 0.0066 | 0.0091 | 0.0131 | 0.0172 | 52% |
| Fe–S | 2.482 | 2 | 0.0038 | 0.0046 | 0.0068 | 0.0095 | 0.0137 | 0.0180 | 51% |
| Fe–S | 2.482 | 2 | 0.0038 | 0.0045 | 0.0067 | 0.0093 | 0.0133 | 0.0175 | 52% |
| Fe–S | 2.484 | 2 | 0.0038 | 0.0045 | 0.0067 | 0.0093 | 0.0133 | 0.0175 | 51% |
| Fe–S | 2.484 | 2 | 0.0038 | 0.0045 | 0.0066 | 0.0092 | 0.0133 | 0.0174 | 51% |
| Fe–S | 2.484 | 2 | 0.0039 | 0.0046 | 0.0068 | 0.0095 | 0.0136 | 0.0179 | 51% |
| Fe–S | 2.485 | 2 | 0.0038 | 0.0045 | 0.0067 | 0.0093 | 0.0134 | 0.0176 | 51% |
| Fe–S | 2.486 | 2 | 0.0038 | 0.0045 | 0.0066 | 0.0092 | 0.0133 | 0.0174 | 51% |
| Fe–S | 2.487 | 1 | 0.0041 | 0.0048 | 0.0072 | 0.0100 | 0.0145 | 0.0191 | 52% |
| Fe–S | 2.487 | 2 | 0.0040 | 0.0048 | 0.0072 | 0.0100 | 0.0145 | 0.0191 | 51% |
| Fe–S | 2.487 | 2 | 0.0038 | 0.0045 | 0.0067 | 0.0093 | 0.0134 | 0.0176 | 51% |
| Fe–S | 2.488 | 2 | 0.0038 | 0.0046 | 0.0068 | 0.0094 | 0.0136 | 0.0179 | 50% |
| Fe–S | 2.488 | 2 | 0.0038 | 0.0046 | 0.0068 | 0.0094 | 0.0135 | 0.0178 | 51% |
| Fe–S | 2.488 | 2 | 0.0038 | 0.0047 | 0.0070 | 0.0097 | 0.0140 | 0.0185 | 50% |
| Fe–S | 2.489 | 2 | 0.0038 | 0.0046 | 0.0067 | 0.0093 | 0.0135 | 0.0177 | 51% |
| Fe–S | 2.492 | 1 | 0.0039 | 0.0048 | 0.0072 | 0.0100 | 0.0144 | 0.0190 | 50% |
| Fe–S | 2.493 | 1 | 0.0039 | 0.0047 | 0.0070 | 0.0097 | 0.0140 | 0.0184 | 50% |
| Fe–S | 2.494 | 1 | 0.0040 | 0.0048 | 0.0072 | 0.0100 | 0.0144 | 0.0190 | 51% |
| Fe–S | 2.496 | 1 | 0.0039 | 0.0048 | 0.0071 | 0.0099 | 0.0143 | 0.0189 | 49% |
| Fe–S | 2.496 | 1 | 0.0039 | 0.0047 | 0.0070 | 0.0098 | 0.0141 | 0.0186 | 49% |
| Fe–S | 2.497 | 1 | 0.0039 | 0.0049 | 0.0073 | 0.0102 | 0.0147 | 0.0194 | 49% |
| Fe–S | 2.497 | 1 | 0.0039 | 0.0048 | 0.0073 | 0.0101 | 0.0147 | 0.0193 | 49% |
| Fe–S | 2.497 | 2 | 0.0041 | 0.0049 | 0.0074 | 0.0103 | 0.0149 | 0.0196 | 49% |
| Fe–S | 2.497 | 1 | 0.0042 | 0.0051 | 0.0078 | 0.0109 | 0.0158 | 0.0207 | 50% |
| Fe–S | 2.497 | 1 | 0.0040 | 0.0049 | 0.0074 | 0.0103 | 0.0149 | 0.0196 | 49% |
| Fe–S | 2.498 | 1 | 0.0039 | 0.0047 | 0.0070 | 0.0098 | 0.0142 | 0.0186 | 50% |
| Fe–S | 2.498 | 1 | 0.0040 | 0.0050 | 0.0076 | 0.0106 | 0.0154 | 0.0203 | 48% |
| Fe–S | 2.498 | 2 | 0.0041 | 0.0049 | 0.0073 | 0.0102 | 0.0148 | 0.0195 | 49% |
| Fe–S | 2.498 | 1 | 0.0039 | 0.0047 | 0.0070 | 0.0098 | 0.0142 | 0.0186 | 49% |
| Fe–S | 2.499 | 1 | 0.0040 | 0.0048 | 0.0072 | 0.0100 | 0.0145 | 0.0191 | 49% |
| Fe–S | 2.501 | 1 | 0.0039 | 0.0048 | 0.0071 | 0.0099 | 0.0143 | 0.0188 | 49% |
| Fe–S | 2.501 | 1 | 0.0040 | 0.0048 | 0.0072 | 0.0100 | 0.0145 | 0.0191 | 49% |
| Fe–S | 2.503 | 1 | 0.0040 | 0.0049 | 0.0073 | 0.0102 | 0.0147 | 0.0193 | 48% |
| Fe–S | 2.509 | 1 | 0.0043 | 0.0052 | 0.0079 | 0.0111 | 0.0161 | 0.0212 | 48% |
| Fe–S | 2.510 | 1 | 0.0042 | 0.0051 | 0.0078 | 0.0109 | 0.0159 | 0.0209 | 48% |
| Te–S | 3.253 | 1 | 0.0046 | 0.0085 | 0.0151 | 0.0221 | 0.0327 | 0.0434 | 17% |
| Te–S | 3.254 | 1 | 0.0046 | 0.0086 | 0.0153 | 0.0223 | 0.0330 | 0.0438 | 17% |
| Te–S | 3.334 | 1 | 0.0047 | 0.0088 | 0.0156 | 0.0228 | 0.0337 | 0.0448 | 14% |
| Te–S | 3.335 | 1 | 0.0047 | 0.0087 | 0.0154 | 0.0224 | 0.0332 | 0.0441 | 14% |
| Te–S | 3.628 | 1 | 0.0060 | 0.0151 | 0.0283 | 0.0418 | 0.0622 | 0.0828 | 6% |
| Te–S | 3.633 | 1 | 0.0057 | 0.0138 | 0.0257 | 0.0379 | 0.0565 | 0.0751 | 6% |
| Te–S | 3.634 | 1 | 0.0058 | 0.0143 | 0.0266 | 0.0393 | 0.0586 | 0.0779 | 5% |
| Te–S | 3.634 | 1 | 0.0060 | 0.0149 | 0.0279 | 0.0412 | 0.0614 | 0.0816 | 5% |
| Te–S | 3.714 | 1 | 0.0055 | 0.0128 | 0.0236 | 0.0348 | 0.0518 | 0.0688 | 5% |
| Te–S | 3.719 | 1 | 0.0058 | 0.0144 | 0.0268 | 0.0396 | 0.0589 | 0.0784 | 5% |
| Te–S | 3.720 | 1 | 0.0058 | 0.0140 | 0.0261 | 0.0385 | 0.0574 | 0.0763 | 5% |
| Te–S | 3.720 | 1 | 0.0056 | 0.0130 | 0.0240 | 0.0353 | 0.0525 | 0.0699 | 5% |
| V–Fe | 2.962 | 1 | 0.0048 | 0.0071 | 0.0122 | 0.0176 | 0.0260 | 0.0345 | 18% |
| V–Fe | 2.963 | 1 | 0.0044 | 0.0062 | 0.0105 | 0.0151 | 0.0222 | 0.0294 | 24% |
| V–Fe | 2.975 | 1 | 0.0044 | 0.0062 | 0.0103 | 0.0148 | 0.0218 | 0.0289 | 25% |
| V–Fe | 2.978 | 1 | 0.0047 | 0.0070 | 0.0119 | 0.0172 | 0.0254 | 0.0337 | 19% |
| Fe–Fe | 2.898 | 1 | 0.0041 | 0.0055 | 0.0091 | 0.0131 | 0.0192 | 0.0254 | 34% |
| Fe–Fe | 2.901 | 1 | 0.0041 | 0.0055 | 0.0091 | 0.0131 | 0.0192 | 0.0254 | 34% |
| Fe–Fe | 2.903 | 1 | 0.0041 | 0.0056 | 0.0092 | 0.0133 | 0.0195 | 0.0258 | 33% |
| Fe–Fe | 2.906 | 1 | 0.0043 | 0.0061 | 0.0103 | 0.0148 | 0.0219 | 0.0290 | 29% |
| Fe–Fe | 2.909 | 1 | 0.0041 | 0.0056 | 0.0092 | 0.0132 | 0.0195 | 0.0257 | 33% |
| Fe–Fe | 2.911 | 1 | 0.0043 | 0.0061 | 0.0102 | 0.0147 | 0.0217 | 0.0287 | 29% |
| Fe–Fe | 3.474 | 1 | 0.0051 | 0.0080 | 0.0140 | 0.0204 | 0.0303 | 0.0402 | 17% |
| Fe–Fe | 3.474 | 1 | 0.0051 | 0.0079 | 0.0138 | 0.0202 | 0.0299 | 0.0396 | 17% |
| Fe–Fe | 3.474 | 1 | 0.0050 | 0.0077 | 0.0135 | 0.0196 | 0.0291 | 0.0386 | 17% |
| Fe–Fe | 3.474 | 1 | 0.0051 | 0.0079 | 0.0139 | 0.0202 | 0.0299 | 0.0397 | 16% |
| Fe–Fe | 3.474 | 1 | 0.0050 | 0.0077 | 0.0133 | 0.0194 | 0.0288 | 0.0381 | 17% |
| Fe–Fe | 3.474 | 1 | 0.0051 | 0.0079 | 0.0138 | 0.0201 | 0.0297 | 0.0395 | 18% |
| Fe–Fe | 3.474 | 1 | 0.0051 | 0.0081 | 0.0143 | 0.0208 | 0.0308 | 0.0409 | 16% |
| Fe–Fe | 3.474 | 1 | 0.0050 | 0.0078 | 0.0135 | 0.0197 | 0.0292 | 0.0387 | 18% |
| Fe–Fe | 3.474 | 1 | 0.0051 | 0.0079 | 0.0139 | 0.0202 | 0.0299 | 0.0397 | 17% |
| Fe–Fe | 3.474 | 1 | 0.0050 | 0.0077 | 0.0134 | 0.0195 | 0.0289 | 0.0383 | 17% |
| Fe–Fe | 3.483 | 2 | 0.0052 | 0.0082 | 0.0143 | 0.0209 | 0.0309 | 0.0411 | 16% |
| Fe–Fe | 3.485 | 2 | 0.0052 | 0.0082 | 0.0145 | 0.0211 | 0.0313 | 0.0415 | 16% |
| Fe–Fe | 3.499 | 2 | 0.0051 | 0.0081 | 0.0142 | 0.0207 | 0.0306 | 0.0406 | 16% |
| Fe–Fe | 3.502 | 2 | 0.0051 | 0.0079 | 0.0138 | 0.0201 | 0.0297 | 0.0394 | 17% |
| Fe–Fe | 3.508 | 2 | 0.0051 | 0.0078 | 0.0136 | 0.0199 | 0.0294 | 0.0390 | 17% |
| Fe–Fe | 3.510 | 2 | 0.0050 | 0.0078 | 0.0136 | 0.0198 | 0.0293 | 0.0389 | 17% |
| Fe–Fe | 3.516 | 2 | 0.0051 | 0.0079 | 0.0137 | 0.0200 | 0.0296 | 0.0392 | 18% |
| Fe–Fe | 3.518 | 2 | 0.0051 | 0.0080 | 0.0141 | 0.0205 | 0.0304 | 0.0403 | 17% |
| Fe–Fe | 3.532 | 2 | 0.0051 | 0.0081 | 0.0142 | 0.0207 | 0.0307 | 0.0408 | 17% |
| Fe–Fe | 3.535 | 2 | 0.0051 | 0.0080 | 0.0140 | 0.0204 | 0.0303 | 0.0402 | 18% |
| Fe–Fe | 3.548 | 2 | 0.0049 | 0.0074 | 0.0128 | 0.0187 | 0.0276 | 0.0366 | 21% |
| Fe–Fe | 3.549 | 2 | 0.0049 | 0.0074 | 0.0128 | 0.0186 | 0.0275 | 0.0365 | 21% |
| Fe–Fe | 3.559 | 1 | 0.0048 | 0.0071 | 0.0123 | 0.0178 | 0.0263 | 0.0349 | 21% |
| Fe–Fe | 3.573 | 1 | 0.0048 | 0.0071 | 0.0122 | 0.0178 | 0.0262 | 0.0348 | 22% |
| Te–Te | 2.729 | 1 | 0.0015 | 0.0019 | 0.0030 | 0.0042 | 0.0062 | 0.0081 | 85% |
| Te–Te | 2.729 | 1 | 0.0015 | 0.0019 | 0.0030 | 0.0042 | 0.0062 | 0.0081 | 85% |
| Te–Te | 3.021 | 1 | 0.0037 | 0.0096 | 0.0183 | 0.0273 | 0.0407 | 0.0542 | 38% |
| Te–Te | 3.021 | 1 | 0.0037 | 0.0097 | 0.0185 | 0.0274 | 0.0410 | 0.0546 | 38% |
| Te–Te | 3.076 | 1 | 0.0038 | 0.0102 | 0.0195 | 0.0290 | 0.0434 | 0.0577 | 34% |
| Te–Te | 3.076 | 1 | 0.0038 | 0.0103 | 0.0198 | 0.0294 | 0.0439 | 0.0585 | 33% |
| Te–Te | 3.474 | 1 | 0.0094 | 0.0350 | 0.0691 | 0.1034 | 0.1550 | 0.2066 | 45% |
| Te–Te | 3.474 | 1 | 0.0075 | 0.0259 | 0.0510 | 0.0762 | 0.1141 | 0.1521 | 53% |
| Te–Te | 3.474 | 1 | 0.0087 | 0.0315 | 0.0620 | 0.0928 | 0.1390 | 0.1852 | 48% |
| Te–Te | 3.474 | 1 | 0.0071 | 0.0242 | 0.0475 | 0.0709 | 0.1062 | 0.1416 | 54% |

Where a shell is narrow, a measurement sees its thermal σ² and the static variance of its lengths added together. By kind, and split at any gap of over 0.2 Å, these are:

| Pair | Contacts in the primitive cell | Mean length (Å) | Static variance (Å²) | Thermal σ² at 20 K (Å²) | At 300 K | Range of lengths (Å) | Range of σ² at 300 K |
| --- | --- | --- | --- | --- | --- | --- | --- |
| V–S | 24 | 2.453 | 0.0053 | 0.0034 | 0.0075 | 2.371 to 2.564 | 0.0055 to 0.0103 |
| Fe–S | 60 | 2.489 | 0.0001 | 0.0039 | 0.0097 | 2.469 to 2.510 | 0.0088 to 0.0111 |
| Te–S from 3.25 Å | 4 | 3.294 | 0.0016 | 0.0046 | 0.0224 | 3.253 to 3.335 | 0.0221 to 0.0228 |
| Te–S from 3.63 Å | 8 | 3.675 | 0.0019 | 0.0058 | 0.0386 | 3.628 to 3.720 | 0.0348 to 0.0418 |
| V–Fe | 4 | 2.970 | 0.0001 | 0.0046 | 0.0162 | 2.962 to 2.978 | 0.0148 to 0.0176 |
| Fe–Fe from 2.90 Å | 6 | 2.905 | 0.0000 | 0.0042 | 0.0137 | 2.898 to 2.911 | 0.0131 to 0.0148 |
| Fe–Fe from 3.47 Å | 36 | 3.507 | 0.0008 | 0.0051 | 0.0200 | 3.474 to 3.573 | 0.0178 to 0.0211 |
| Te–Te from 2.73 Å | 2 | 2.729 | 0.0000 | 0.0015 | 0.0042 | 2.729 to 2.729 | 0.0042 to 0.0042 |
| Te–Te from 3.02 Å | 4 | 3.049 | 0.0008 | 0.0038 | 0.0283 | 3.021 to 3.076 | 0.0273 to 0.0294 |
| Te–Te from 3.47 Å | 4 | 3.474 | 0.0000 | 0.0082 | 0.0858 | 3.474 to 3.474 | 0.0709 to 0.1034 |

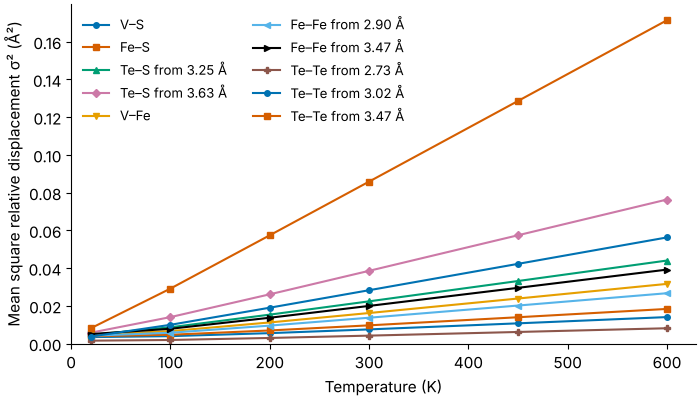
The mean σ² of each kind of near contact in S613. A stiff bond has a small value that rises slowly.

#### Pair distribution

Every pair within 13.5 Å adds a Gaussian of variance σ² at its distance. With ρᵢⱼ(r) the pairs of two elements per Å and per atom, each counted from both of its atoms, ρ the atoms per Å³ and w an element's weight, G(r) = Σ wᵢ·wⱼ·ρᵢⱼ(r)/(⟨w⟩²·r) − 4πr·ρ. Here ρ = 1/17.823. For X-rays w is taken as the atomic number, and for neutrons it is the natural element's scattering length in pymatgen's table. That length is negative for V, whose pairs with the other elements give negative peaks. At 300 K, in 1/Å²:

| r (Å) | X-rays | neutrons |
| --- | --- | --- |
| 1.20 | −0.85 | −0.85 |
| 1.30 | −0.92 | −0.92 |
| 1.40 | −0.99 | −0.99 |
| 1.50 | −1.06 | −1.06 |
| 1.60 | −1.13 | −1.13 |
| 1.70 | −1.20 | −1.20 |
| 1.80 | −1.27 | −1.27 |
| 1.90 | −1.34 | −1.34 |
| 2.00 | −1.41 | −1.41 |
| 2.10 | −1.48 | −1.48 |
| 2.20 | −1.42 | −1.45 |
| 2.30 | −0.27 | −0.49 |
| 2.40 | 2.49 | 2.94 |
| 2.50 | 3.35 | 4.92 |
| 2.60 | 1.03 | 1.70 |
| 2.70 | 0.04 | −0.50 |
| 2.80 | −0.46 | −0.49 |
| 2.90 | −0.59 | −0.21 |
| 3.00 | −0.51 | −0.67 |
| 3.10 | −0.71 | −1.29 |
| 3.20 | −0.70 | −0.99 |
| 3.30 | 0.12 | 0.94 |
| 3.40 | 1.99 | 4.38 |
| 3.50 | 3.18 | 6.40 |
| 3.60 | 1.78 | 4.31 |
| 3.70 | −0.46 | 0.63 |
| 3.80 | −1.65 | −1.59 |
| 3.90 | −1.90 | −2.31 |
| 4.00 | −1.55 | −2.23 |
| 4.10 | −0.69 | −1.46 |
| 4.20 | 0.44 | −0.02 |
| 4.30 | 1.15 | 1.39 |
| 4.40 | 1.35 | 2.59 |
| 4.50 | 1.57 | 3.64 |
| 4.60 | 1.46 | 3.20 |
| 4.70 | 0.79 | 1.49 |
| 4.80 | 0.21 | 0.28 |
| 4.90 | −0.28 | −0.37 |
| 5.00 | −1.12 | −1.28 |
| 5.10 | −2.02 | −2.41 |
| 5.20 | −2.31 | −2.99 |
| 5.30 | −1.70 | −2.46 |
| 5.40 | −0.09 | −0.50 |
| 5.50 | 1.53 | 1.69 |
| 5.60 | 1.41 | 1.74 |
| 5.70 | 0.02 | 0.20 |
| 5.80 | −0.48 | −0.08 |
| 5.90 | 0.48 | 1.60 |
| 6.00 | 1.61 | 3.42 |
| 6.10 | 1.20 | 3.07 |
| 6.20 | −0.67 | 0.50 |
| 6.30 | −2.35 | −2.09 |
| 6.40 | −2.95 | −3.17 |
| 6.50 | −2.45 | −2.42 |
| 6.60 | −0.97 | 0.06 |
| 6.70 | 1.00 | 3.23 |
| 6.80 | 2.41 | 5.12 |
| 6.90 | 2.42 | 4.61 |
| 7.00 | 1.16 | 2.35 |
| 7.10 | −0.32 | −0.17 |
| 7.20 | −0.77 | −1.33 |
| 7.30 | 0.28 | −0.23 |
| 7.40 | 1.84 | 2.04 |
| 7.50 | 2.23 | 2.98 |
| 7.60 | 1.18 | 1.73 |
| 7.70 | −0.01 | −0.05 |
| 7.80 | −0.56 | −0.99 |
| 7.90 | −0.97 | −1.57 |
| 8.00 | −1.34 | −2.02 |

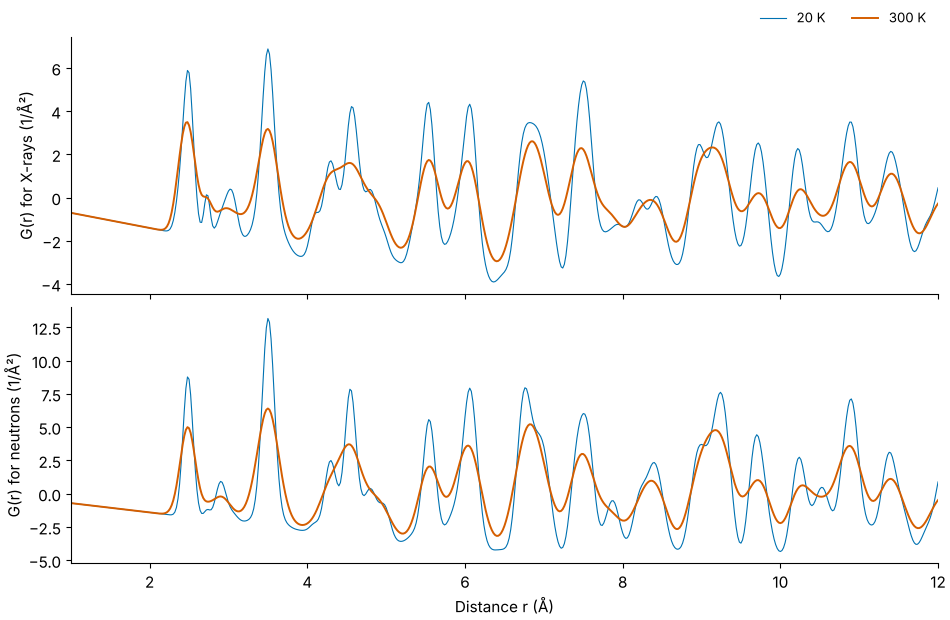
The reduced pair distribution function of S613 at 20 and 300 K, weighted for X-rays and for neutrons. The peaks' widths come from harmonic vibration alone, with no instrument's blur.

#### Kinetic energies and isotopes

An atom's kinetic energy K is half of its share of every mode's energy, and its mean force constant is its mass times its mean square angular frequency. K exceeds the classical 3kT/2 by an amount that, when hot, goes as the force constant over the mass, so among one element's sites the stiffest draws the heavy isotopes most. Modes too soft to count elsewhere are given their classical energy here. For a nominal isotope one unit heavier than the element's mean mass m, whether or not it has one, ln β = (K/kT − 3/2)/(m + 1), to first order in the mass. For the first site below at 300 K that is (43.600/25.852 − 1.5)/(32.06 + 1) = 5.64×10⁻³. Between two phases at equilibrium the difference of their 1000 ln β is the vibrational part of the fractionation, per thousand. In the heaviest elements the nucleus's size matters more.

| Element | Atoms | Nearest neighbour (Å) | K at 20 K (meV) | K at 300 K | K at 600 K | Force constant (N/m) | 1000 ln β at 300 K | At 600 K |
| --- | --- | --- | --- | --- | --- | --- | --- | --- |
| S | 1 | 2.371 | 22.698 | 43.600 | 80.024 | 126 | 5.64 | 1.44 |
| S | 1 | 2.376 | 22.867 | 43.666 | 80.059 | 128 | 5.72 | 1.46 |
| S | 1 | 2.488 | 24.234 | 43.970 | 80.211 | 136 | 6.07 | 1.55 |
| S | 1 | 2.482 | 23.794 | 43.784 | 80.114 | 131 | 5.86 | 1.50 |
| S | 1 | 2.480 | 22.810 | 43.430 | 79.931 | 122 | 5.44 | 1.39 |
| S | 1 | 2.476 | 21.109 | 42.803 | 79.607 | 105 | 4.71 | 1.20 |
| S | 1 | 2.484 | 22.747 | 43.406 | 79.919 | 121 | 5.42 | 1.38 |
| S | 1 | 2.480 | 22.893 | 43.468 | 79.951 | 123 | 5.49 | 1.40 |
| S | 1 | 2.376 | 22.819 | 43.648 | 80.049 | 128 | 5.70 | 1.46 |
| S | 1 | 2.372 | 22.717 | 43.607 | 80.028 | 127 | 5.65 | 1.45 |
| S | 1 | 2.482 | 23.702 | 43.745 | 80.094 | 130 | 5.81 | 1.48 |
| S | 1 | 2.488 | 24.284 | 43.992 | 80.223 | 137 | 6.10 | 1.56 |
| S | 1 | 2.469 | 23.022 | 43.519 | 79.978 | 124 | 5.55 | 1.42 |
| S | 1 | 2.487 | 20.928 | 42.732 | 79.570 | 103 | 4.63 | 1.18 |
| S | 1 | 2.480 | 22.839 | 43.445 | 79.939 | 122 | 5.46 | 1.39 |
| S | 1 | 2.484 | 22.788 | 43.424 | 79.928 | 121 | 5.44 | 1.39 |
| V | 1 | 2.371 | 15.691 | 41.475 | 78.933 | 112 | 2.01 | 0.51 |
| V | 1 | 2.383 | 15.498 | 41.382 | 78.884 | 108 | 1.94 | 0.49 |
| V | 1 | 2.383 | 15.450 | 41.368 | 78.877 | 107 | 1.93 | 0.49 |
| V | 1 | 2.372 | 15.747 | 41.491 | 78.941 | 113 | 2.02 | 0.52 |
| Fe | 1 | 2.469 | 12.538 | 40.325 | 78.338 | 70 | 1.05 | 0.27 |
| Fe | 1 | 2.482 | 12.240 | 40.248 | 78.299 | 66 | 1.00 | 0.25 |
| Fe | 1 | 2.480 | 12.710 | 40.367 | 78.359 | 71 | 1.08 | 0.27 |
| Fe | 1 | 2.480 | 12.292 | 40.261 | 78.305 | 67 | 1.01 | 0.25 |
| Fe | 1 | 2.484 | 12.695 | 40.363 | 78.357 | 71 | 1.08 | 0.27 |
| Fe | 1 | 2.480 | 12.632 | 40.345 | 78.348 | 70 | 1.07 | 0.27 |
| Fe | 1 | 2.476 | 12.121 | 40.223 | 78.286 | 65 | 0.98 | 0.25 |
| Fe | 1 | 2.484 | 12.715 | 40.366 | 78.359 | 71 | 1.08 | 0.27 |
| Fe | 1 | 2.484 | 12.310 | 40.264 | 78.306 | 67 | 1.01 | 0.26 |
| Fe | 1 | 2.485 | 12.717 | 40.367 | 78.359 | 71 | 1.08 | 0.27 |
| Te | 1 | 2.729 | 7.875 | 39.468 | 77.903 | 70 | 0.21 | 0.05 |
| Te | 1 | 2.729 | 7.939 | 39.472 | 77.905 | 71 | 0.21 | 0.05 |
| Te | 1 | 2.729 | 7.885 | 39.469 | 77.904 | 70 | 0.21 | 0.05 |
| Te | 1 | 2.729 | 7.946 | 39.473 | 77.905 | 71 | 0.21 | 0.05 |

### Limits

As a test, six supercells were drawn from the harmonic phonons' own distribution of displacements, with zero-point motion. This is the rms force that the harmonic constants miss in them, as a share of the whole, at the first of 100, 300 and 600 K where it passes 40%. The test's supercell is smaller than the phonons', and has harmonic constants of its own. A large share need not shift an element's mean frequency much.

| T (K) | All atoms of S613 | S | V | Fe | Te |
| --- | --- | --- | --- | --- | --- |
| 300 | 31% | 28% | 32% | 36% | 40% |
| 600 | 46% | 40% | 43% | 46% | 69% |

The motion is harmonic, so the peaks are symmetric. These values have no error bar of their own. With the force constants interpolated between the supercell's own wave vectors, S613 has imaginary modes down to 2.28i THz, which are left out of any sum that meets them. At q = (−1/5, 4/15, −4/15) in the conventional cell's reciprocal axes, interpolation gives 2.28i THz, and a supercell that holds that wave vector gives 2.28i THz. So the structure may distort when cold, and values that hang on the lowest modes are unsure. The potential has no spins, so magnetic order, its heat capacity and its coupling to the lattice are left out. In S613 46% of the rms force at 600 K isn't harmonic, so its values at that temperature and above are rough. For Te in S613 40% of the rms force isn't harmonic at 300 K, so that element's motion is rough from there. No separate long-range electric term is added to the phonons, so the splitting of longitudinal from transverse optical modes is missing at Γ and rough near it. A shell ends at the widest gap in its distances that begins within 1.35 times the shortest. For loose contacts a small change of structure can move that end far, so their counts and means can't be compared between polymorphs. The Te–S contacts stop at 3.720 Å, and the next is at 4.755 Å.

## Molecular dynamics of V2Fe5Te2S8, polymorph S613

Classical molecular dynamics in a learned interatomic potential, by velocity Verlet with stochastic rescaling of the velocities and of the cell, which sample the constant-temperature, constant-pressure ensemble. It asks whether the structure survives heat, where it melts, and how its atoms move. The nuclei are classical, which overstates the heat capacity and the expansion of light or stiffly bound atoms near room temperature, and understates their motion. The potential has no explicit electrons or spins. The runs last tens of picoseconds in small boxes, so surviving them shows that nothing happens quickly, and says nothing of slow decomposition.

### The box

Relaxed again in the learned potential, the cell has 34 atoms, with a = 3.475, b = 6.098 and c = 28.631 Å, α = 92.0°, β = 91.1° and γ = 90.0°. Its volume is 17.829 Å³ per atom, the same as in r²SCAN+rVV10. This is the smallest cell with its shortest edges, and all directions below refer to it.

| Atom | Element | x | y | z |
| --- | --- | --- | --- | --- |
| 1 | S | 0.9333 | 0.3107 | 0.8476 |
| 2 | S | 0.3183 | 0.3610 | 0.1444 |
| 3 | S | 0.4177 | 0.4591 | 0.7487 |
| 4 | S | 0.8357 | 0.5421 | 0.2404 |
| 5 | S | 0.9010 | 0.2775 | 0.6482 |
| 6 | S | 0.3512 | 0.3929 | 0.3422 |
| 7 | S | 0.8844 | 0.9266 | 0.5463 |
| 8 | S | 0.3679 | 0.7440 | 0.4445 |
| 9 | S | 0.4335 | 0.8103 | 0.8448 |
| 10 | S | 0.8210 | 0.8606 | 0.1427 |
| 11 | S | 0.9176 | 0.9604 | 0.7496 |
| 12 | S | 0.3346 | 0.0417 | 0.2409 |
| 13 | S | 0.4010 | 0.7774 | 0.6479 |
| 14 | S | 0.8516 | 0.8928 | 0.3420 |
| 15 | S | 0.3844 | 0.4264 | 0.5462 |
| 16 | S | 0.8679 | 0.2438 | 0.4444 |
| 17 | V | 0.9266 | 0.6284 | 0.8021 |
| 18 | V | 0.3283 | 0.7047 | 0.1877 |
| 19 | V | 0.4259 | 0.1427 | 0.8020 |
| 20 | V | 0.8251 | 0.1960 | 0.1876 |
| 21 | Fe | 0.9094 | 0.6209 | 0.6981 |
| 22 | Fe | 0.3438 | 0.7158 | 0.2914 |
| 23 | Fe | 0.8927 | 0.6013 | 0.5969 |
| 24 | Fe | 0.8597 | 0.5691 | 0.3938 |
| 25 | Fe | 0.8762 | 0.5852 | 0.4954 |
| 26 | Fe | 0.4092 | 0.1160 | 0.6984 |
| 27 | Fe | 0.8427 | 0.2188 | 0.2916 |
| 28 | Fe | 0.3926 | 0.1027 | 0.5970 |
| 29 | Fe | 0.3598 | 0.0678 | 0.3937 |
| 30 | Fe | 0.3761 | 0.0852 | 0.4954 |
| 31 | Te | 0.4297 | 0.5709 | 0.9469 |
| 32 | Te | 0.4435 | 0.5824 | 0.0422 |
| 33 | Te | 0.4413 | 0.0841 | 0.0425 |
| 34 | Te | 0.4256 | 0.0653 | 0.9471 |

It was repeated 4×2×1 times, which gives 272 atoms and a box 12.2 Å wide at its narrowest. The time step was 3 fs, set by the lightest atom.

### Heating until it flows

Three independent runs began at 100 K and were heated at 20 K/ps at zero pressure, with the cell free to change size and shape. The first run's table has every element. Each row is a mean over 2 ps. An element's order is the projection of its 20 strongest Bragg amplitudes on those of the crystal at rest, Re Σ F(hkl) F₀(hkl)* / Σ |F₀(hkl)|². Vibration lowers it gently, and melting takes it to 0. Its move is the mean squared shift, in Å², of its atoms' mean positions since two rows before. The order counts as lost from where its mean over the atoms stays under 0.25, which sliding layers or turning groups can bring about too. The box flows from where every element's move stays over 1.5 Å².

| T (K) | Enthalpy (meV/atom) | V (Å³/atom) | S order | V order | Fe order | Te order | Mean order | S move | V move | Fe move | Te move |
| --- | --- | --- | --- | --- | --- | --- | --- | --- | --- | --- | --- |
| 120 | 0.0 | 17.908 | 0.98 | 0.99 | 0.99 | 0.87 | 0.97 | 0.00 | 0.00 | 0.00 | 0.00 |
| 160 | 9.5 | 17.902 | 0.98 | 0.98 | 0.98 | 0.78 | 0.96 | 0.01 | 0.02 | 0.00 | 0.03 |
| 199 | 19.9 | 17.933 | 0.94 | 0.95 | 0.97 | 0.93 | 0.95 | 0.03 | 0.05 | 0.01 | 0.14 |
| 239 | 33.3 | 18.014 | 0.90 | 0.91 | 0.95 | 0.94 | 0.92 | 0.03 | 0.05 | 0.01 | 0.19 |
| 279 | 44.1 | 18.029 | 0.86 | 0.88 | 0.93 | 0.69 | 0.86 | 0.02 | 0.03 | 0.01 | 0.39 |
| 319 | 52.3 | 18.033 | 0.90 | 0.92 | 0.94 | 0.29 | 0.85 | 0.00 | 0.00 | 0.00 | 1.23 |
| 358 | 60.6 | 18.034 | 0.93 | 0.95 | 0.95 | 0.06 | 0.83 | 0.03 | 0.05 | 0.01 | 1.34 |
| 398 | 76.5 | 18.008 | 0.94 | 0.96 | 0.94 | 0.46 | 0.89 | 0.03 | 0.06 | 0.01 | 2.14 |
| 438 | 86.3 | 18.128 | 0.93 | 0.95 | 0.94 | 0.84 | 0.92 | 0.03 | 0.05 | 0.01 | 1.94 |
| 478 | 93.1 | 18.109 | 0.94 | 0.96 | 0.93 | 0.78 | 0.92 | 0.00 | 0.00 | 0.00 | 1.63 |
| 518 | 105.8 | 18.132 | 0.92 | 0.95 | 0.92 | 0.31 | 0.85 | 0.01 | 0.01 | 0.00 | 1.87 |
| 557 | 115.5 | 18.149 | 0.90 | 0.93 | 0.91 | 0.06 | 0.81 | 0.01 | 0.02 | 0.00 | 1.75 |
| 597 | 121.2 | 18.217 | 0.87 | 0.91 | 0.89 | 0.51 | 0.84 | 0.02 | 0.04 | 0.01 | 2.71 |
| 637 | 134.6 | 18.256 | 0.81 | 0.88 | 0.87 | 0.72 | 0.83 | 0.03 | 0.05 | 0.01 | 4.49 |
| 677 | 145.5 | 18.253 | 0.84 | 0.89 | 0.88 | 0.50 | 0.82 | 0.05 | 0.09 | 0.02 | 3.32 |
| 716 | 157.7 | 18.276 | 0.84 | 0.89 | 0.88 | 0.73 | 0.85 | 0.04 | 0.08 | 0.02 | 4.92 |
| 756 | 166.0 | 18.314 | 0.80 | 0.85 | 0.85 | 0.57 | 0.79 | 0.02 | 0.04 | 0.01 | 1.89 |
| 796 | 188.2 | 18.449 | 0.75 | 0.82 | 0.83 | 0.38 | 0.74 | 0.04 | 0.06 | 0.02 | 5.33 |
| 836 | 192.0 | 18.448 | 0.87 | 0.92 | 0.85 | 0.37 | 0.81 | 0.05 | 0.09 | 0.02 | 6.05 |
| 876 | 208.0 | 18.405 | 0.84 | 0.87 | 0.84 | 0.34 | 0.78 | 0.21 | 0.36 | 0.09 | 2.80 |
| 915 | 222.9 | 18.356 | 0.82 | 0.87 | 0.84 | 0.28 | 0.77 | 0.05 | 0.08 | 0.03 | 1.60 |
| 955 | 234.9 | 18.588 | 0.70 | 0.77 | 0.79 | 0.25 | 0.68 | 0.28 | 0.50 | 0.12 | 4.09 |
| 995 | 239.4 | 18.547 | 0.72 | 0.79 | 0.80 | 0.31 | 0.71 | 0.14 | 0.24 | 0.07 | 9.24 |
| 1035 | 252.0 | 18.659 | 0.77 | 0.85 | 0.80 | 0.33 | 0.74 | 0.04 | 0.07 | 0.03 | 5.14 |
| 1074 | 266.6 | 18.756 | 0.78 | 0.86 | 0.78 | 0.26 | 0.73 | 0.06 | 0.11 | 0.03 | 2.41 |
| 1114 | 283.6 | 18.736 | 0.71 | 0.81 | 0.74 | 0.28 | 0.68 | 0.06 | 0.09 | 0.06 | 2.35 |
| 1154 | 289.7 | 18.882 | 0.73 | 0.83 | 0.76 | 0.22 | 0.69 | 0.07 | 0.12 | 0.06 | 7.14 |
| 1194 | 314.5 | 18.971 | 0.64 | 0.71 | 0.71 | 0.29 | 0.62 | 0.08 | 0.14 | 0.07 | 3.08 |
| 1234 | 332.4 | 18.958 | 0.46 | 0.49 | 0.62 | 0.31 | 0.49 | 0.20 | 0.35 | 0.17 | 2.72 |
| 1273 | 335.0 | 19.030 | 0.46 | 0.45 | 0.64 | 0.15 | 0.48 | 0.10 | 0.18 | 0.05 | 3.32 |
| 1313 | 348.0 | 19.188 | 0.35 | 0.26 | 0.54 | 0.18 | 0.38 | 0.08 | 0.14 | 0.10 | 2.92 |
| 1353 | 358.9 | 19.262 | 0.26 | 0.15 | 0.48 | 0.28 | 0.31 | 0.21 | 0.37 | 0.10 | 2.25 |
| 1393 | 360.0 | 19.263 | 0.24 | 0.11 | 0.43 | 0.19 | 0.27 | 0.15 | 0.26 | 0.09 | 6.71 |
| 1433 | 386.7 | 19.493 | 0.43 | 0.43 | 0.54 | 0.17 | 0.43 | 0.17 | 0.30 | 0.13 | 8.80 |
| 1472 | 411.1 | 19.801 | 0.45 | 0.43 | 0.58 | 0.11 | 0.44 | 0.35 | 0.61 | 0.91 | 20.49 |
| 1512 | 417.6 | 20.390 | 0.25 | 0.15 | 0.41 | 0.13 | 0.27 | 0.28 | 0.45 | 0.79 | 25.87 |
| 1552 | 453.4 | 20.388 | 0.31 | 0.26 | 0.44 | 0.10 | 0.32 | 0.15 | 0.27 | 1.10 | 21.67 |
| 1592 | 484.1 | 20.473 | 0.27 | 0.10 | 0.36 | 0.11 | 0.26 | 0.05 | 0.12 | 2.07 | 15.29 |
| 1631 | 502.7 | 20.767 | 0.35 | 0.25 | 0.43 | 0.11 | 0.33 | 0.17 | 0.39 | 3.31 | 17.43 |
| 1671 | 517.5 | 21.209 | 0.35 | 0.32 | 0.42 | 0.12 | 0.34 | 0.31 | 0.50 | 4.13 | 26.14 |
| 1711 | 529.4 | 21.103 | 0.42 | 0.50 | 0.40 | 0.06 | 0.38 | 0.42 | 0.82 | 4.94 | 44.22 |
| 1751 | 560.2 | 21.184 | 0.23 | 0.29 | 0.23 | 0.08 | 0.22 | 0.65 | 1.08 | 6.70 | 45.27 |
| 1791 | 598.4 | 21.821 | 0.07 | 0.31 | 0.06 | 0.07 | 0.10 | 2.09 | 2.77 | 10.16 | 35.89 |
| 1830 | 628.2 | 21.694 | -0.02 | -0.01 | 0.01 | 0.13 | 0.01 | 7.32 | 10.41 | 14.50 | 30.21 |
| 1870 | 651.1 | 22.239 | -0.01 | 0.14 | 0.02 | 0.15 | 0.04 | 10.88 | 13.24 | 23.13 | 35.59 |
| 1910 | 690.8 | 22.360 | 0.00 | 0.13 | 0.04 | 0.12 | 0.04 | 12.56 | 13.77 | 24.19 | 34.53 |
| 1950 | 713.3 | 22.500 | -0.01 | 0.04 | 0.01 | 0.06 | 0.01 | 11.50 | 10.03 | 21.68 | 35.00 |
| 1989 | 752.2 | 23.100 | 0.00 | 0.11 | 0.03 | 0.06 | 0.03 | 10.27 | 9.42 | 22.34 | 29.00 |

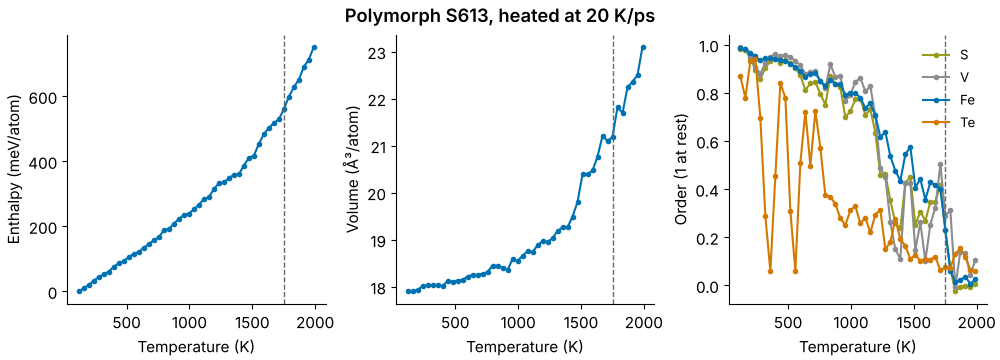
The enthalpy (from the first point), volume and each element's order as polymorph S613 is heated at 20 K/ps in the learned potential. The dashed line, at 1751 K, is where the order's mean over the atoms falls under 0.25 for good.

Heated at 20 K/ps, the crystal lost its order at about 1751 K, and all its atoms flowed from about 1791 K. A perfect crystal with no surface superheats at this rate, so it would melt below where it flowed.

Another run, with the order's mean over the atoms, and the least move among the elements:

| T (K) | Enthalpy (meV/atom) | V (Å³/atom) | Mean order | Move |
| --- | --- | --- | --- | --- |
| 120 | 0.0 | 17.881 | 0.91 | 0.00 |
| 160 | 9.2 | 17.957 | 0.86 | 0.00 |
| 199 | 18.3 | 17.963 | 0.90 | 0.00 |
| 239 | 30.6 | 18.000 | 0.91 | 0.01 |
| 279 | 40.3 | 17.916 | 0.91 | 0.00 |
| 319 | 50.8 | 18.097 | 0.88 | 0.00 |
| 358 | 59.8 | 18.099 | 0.90 | 0.00 |
| 398 | 75.2 | 18.140 | 0.88 | 0.01 |
| 438 | 79.2 | 18.158 | 0.87 | 0.01 |
| 478 | 95.5 | 18.252 | 0.83 | 0.00 |
| 518 | 100.4 | 18.255 | 0.79 | 0.01 |
| 557 | 116.0 | 18.153 | 0.65 | 0.03 |
| 597 | 132.3 | 18.223 | 0.68 | 0.01 |
| 637 | 137.3 | 18.243 | 0.63 | 0.00 |
| 677 | 144.4 | 18.246 | 0.63 | 0.01 |
| 716 | 150.7 | 18.365 | 0.78 | 0.03 |
| 756 | 171.2 | 18.394 | 0.74 | 0.03 |
| 796 | 176.8 | 18.331 | 0.78 | 0.01 |
| 836 | 193.6 | 18.390 | 0.74 | 0.02 |
| 876 | 205.1 | 18.524 | 0.79 | 0.02 |
| 915 | 223.7 | 18.619 | 0.73 | 0.09 |
| 955 | 236.6 | 18.662 | 0.72 | 0.02 |
| 995 | 244.0 | 18.820 | 0.74 | 0.06 |
| 1035 | 262.2 | 18.715 | 0.65 | 0.07 |
| 1074 | 270.9 | 18.773 | 0.47 | 0.09 |
| 1114 | 274.2 | 18.905 | 0.52 | 0.11 |
| 1154 | 290.5 | 18.847 | 0.37 | 0.08 |
| 1194 | 301.9 | 18.956 | 0.31 | 0.20 |
| 1234 | 323.8 | 19.041 | 0.27 | 0.04 |
| 1273 | 343.8 | 19.252 | 0.24 | 0.03 |
| 1313 | 353.4 | 19.190 | 0.25 | 0.01 |
| 1353 | 371.0 | 19.241 | 0.30 | 0.09 |
| 1393 | 359.6 | 19.179 | 0.30 | 0.04 |
| 1433 | 386.8 | 19.147 | 0.32 | 0.02 |
| 1472 | 386.2 | 19.703 | 0.35 | 0.07 |
| 1512 | 407.5 | 19.608 | 0.32 | 0.14 |
| 1552 | 446.6 | 20.035 | 0.43 | 0.35 |
| 1592 | 467.2 | 20.430 | 0.25 | 0.44 |
| 1631 | 499.9 | 21.047 | 0.20 | 0.96 |
| 1671 | 531.0 | 21.642 | 0.17 | 0.22 |
| 1711 | 569.0 | 21.918 | 0.16 | 0.08 |
| 1751 | 546.1 | 21.339 | 0.13 | 0.69 |
| 1791 | 582.7 | 21.554 | 0.16 | 1.88 |
| 1830 | 591.8 | 21.708 | 0.08 | 3.44 |
| 1870 | 601.9 | 21.522 | 0.12 | 0.69 |
| 1910 | 645.2 | 22.092 | 0.04 | 1.77 |
| 1950 | 720.7 | 23.278 | 0.03 | 5.07 |
| 1989 | 748.8 | 23.623 | 0.02 | 10.43 |
| 2029 | 775.5 | 23.403 | 0.03 | 13.54 |
| 2069 | 788.0 | 23.276 | 0.01 | 11.53 |

Another run, with the order's mean over the atoms, and the least move among the elements:

| T (K) | Enthalpy (meV/atom) | V (Å³/atom) | Mean order | Move |
| --- | --- | --- | --- | --- |
| 120 | 0.0 | 17.891 | 0.96 | 0.00 |
| 160 | 10.3 | 17.895 | 0.96 | 0.00 |
| 199 | 21.3 | 17.967 | 0.95 | 0.00 |
| 239 | 30.1 | 17.980 | 0.93 | 0.00 |
| 279 | 42.5 | 18.000 | 0.90 | 0.00 |
| 319 | 51.7 | 18.032 | 0.90 | 0.00 |
| 358 | 59.9 | 18.029 | 0.93 | 0.02 |
| 398 | 74.8 | 18.037 | 0.82 | 0.04 |
| 438 | 82.2 | 18.146 | 0.81 | 0.00 |
| 478 | 97.1 | 18.289 | 0.82 | 0.01 |
| 518 | 102.6 | 18.190 | 0.88 | 0.02 |
| 557 | 117.0 | 18.291 | 0.89 | 0.00 |
| 597 | 127.6 | 18.325 | 0.83 | 0.01 |
| 637 | 137.9 | 18.345 | 0.77 | 0.02 |
| 677 | 148.1 | 18.348 | 0.80 | 0.01 |
| 716 | 167.2 | 18.305 | 0.80 | 0.01 |
| 756 | 171.1 | 18.275 | 0.73 | 0.03 |
| 796 | 181.6 | 18.393 | 0.71 | 0.02 |
| 836 | 202.3 | 18.405 | 0.76 | 0.01 |
| 876 | 205.7 | 18.495 | 0.68 | 0.01 |
| 915 | 220.0 | 18.511 | 0.54 | 0.09 |
| 955 | 235.3 | 18.651 | 0.51 | 0.05 |
| 995 | 241.0 | 18.641 | 0.53 | 0.00 |
| 1035 | 261.0 | 18.703 | 0.48 | 0.04 |
| 1074 | 278.3 | 18.689 | 0.31 | 0.18 |
| 1114 | 284.9 | 18.780 | 0.28 | 0.09 |
| 1154 | 287.6 | 18.826 | 0.30 | 0.04 |
| 1194 | 303.5 | 18.965 | 0.33 | 0.04 |
| 1234 | 307.7 | 18.785 | 0.27 | 0.03 |
| 1273 | 315.5 | 18.897 | 0.32 | 0.02 |
| 1313 | 328.5 | 18.988 | 0.37 | 0.04 |
| 1353 | 362.3 | 19.285 | 0.23 | 0.13 |
| 1393 | 394.4 | 19.919 | 0.21 | 0.39 |
| 1433 | 404.7 | 20.187 | 0.20 | 0.06 |
| 1472 | 415.5 | 20.457 | 0.19 | 0.05 |
| 1512 | 434.5 | 20.201 | 0.18 | 0.10 |
| 1552 | 452.2 | 20.610 | 0.18 | 0.28 |
| 1592 | 449.3 | 20.624 | 0.16 | 0.08 |
| 1631 | 457.7 | 20.775 | 0.15 | 0.06 |
| 1671 | 496.1 | 21.429 | 0.13 | 0.14 |
| 1711 | 510.6 | 21.683 | 0.11 | 0.20 |
| 1751 | 549.5 | 22.143 | 0.12 | 0.13 |
| 1791 | 555.5 | 21.748 | 0.05 | 2.09 |
| 1830 | 601.0 | 21.805 | 0.14 | 2.23 |
| 1870 | 631.5 | 21.727 | 0.11 | 4.95 |
| 1910 | 695.9 | 21.903 | 0.02 | 6.26 |
| 1950 | 748.4 | 22.743 | 0.02 | 7.93 |
| 1989 | 752.3 | 22.796 | 0.01 | 12.14 |
| 2029 | 769.5 | 22.812 | 0.01 | 10.34 |
| 2069 | 776.3 | 23.194 | 0.01 | 17.00 |

Read in the same way, the runs give:

| Run | Order lost (K) | Flows (K) |
| --- | --- | --- |
| 1 | 1751 | 1791 |
| 2 | 1631 | 1910 |
| 3 | 1353 | 1791 |

Over 3 independent heating runs the order was lost at 1578 ± 118 K. That error is the runs' scatter, and leaves out the potential's own. It is the standard error of the mean, or half the step between rows if that is larger.

### The crystal beside its own melt

A second copy of the box was melted, and cooled to 1270 K. That melt and the crystal were each followed there for 8 ps at zero pressure. The enthalpy is from the crystal at rest. Errors are from five blocks, and are doubled, since blocks so short are correlated.

|  | Enthalpy (meV/atom) | V (Å³/atom) |
| --- | --- | --- |
| Crystal | 369.4 ± 12.5 | 19.940 ± 0.201 |
| Melt | 512.6 ± 12.2 | 21.776 ± 0.166 |

So the heat of melting at that temperature is 512.6 − 369.4 = 143 ± 17 meV per atom, and the volume changes by 21.776/19.940 − 1 = 9%. A melt that is thick at that temperature may not have had time to settle, which those errors leave out.

A surface takes away the barrier to melting, so such a melt was stacked on a slab of the crystal 58.4 Å thick, cut across the c axis where that leaves the least dipole. That gave 816 atoms, 92.5 Å long, with two interfaces of 177 Å². Copies settled for 4 ps at each temperature and then ran for 40 ps at zero pressure. Melting takes up heat and freezing gives it out, so the enthalpy shows which side grows. The table has it in meV per atom, from the mean of each run's first three values.

| Time (ps) | 1020 K | 1150 K | 1280 K | 1410 K | 1540 K | 1670 K |
| --- | --- | --- | --- | --- | --- | --- |
| 1 | -1.9 | 1.7 | -2.6 | -4.1 | -1.8 | -15.7 |
| 3 | 3.5 | -5.1 | -1.5 | 8.1 | -0.1 | 3.8 |
| 5 | -1.5 | 3.4 | 4.1 | -4.0 | 1.9 | 11.8 |
| 7 | -5.7 | 3.3 | 0.8 | -5.1 | -2.3 | 5.1 |
| 9 | -7.0 | 1.7 | 7.6 | -3.3 | 8.8 | -0.4 |
| 11 | -2.5 | 4.6 | 7.8 | -11.2 | 13.4 | -13.8 |
| 13 | -6.0 | 4.4 | -4.2 | -5.9 | 8.3 | -3.3 |
| 15 | -0.8 | -2.0 | -3.7 | -8.6 | 12.4 | -10.5 |
| 17 | -3.9 | 0.3 | 2.5 | 7.8 | 19.9 | -9.1 |
| 19 | -4.9 | 5.2 | -0.7 | -0.1 | 18.2 | -8.8 |
| 21 | -4.6 | 17.2 | 2.2 | -8.0 | 22.3 | -15.2 |
| 23 | -5.6 | 10.3 | -0.4 | -2.9 | 25.9 | -7.2 |
| 25 | -8.1 | 10.8 | 5.9 | -6.2 | 15.5 | 6.5 |
| 27 | -7.4 | 12.5 | 4.1 | 1.2 | 4.0 | 1.7 |
| 29 | -4.9 | 6.0 | -2.2 | 12.1 | 6.7 | 11.4 |
| 31 | -2.1 | 0.6 | -6.2 | 16.4 | 8.9 | 2.9 |
| 33 | -3.7 | 8.7 | -5.1 | 12.6 | 6.7 | 2.0 |
| 35 | -9.9 | 4.8 | 3.7 | -1.1 | 5.4 | 10.7 |
| 37 | -6.3 | 12.0 | -0.6 | 1.3 | 1.5 | -1.2 |
| 39 | -2.1 | 3.1 | 4.1 | -0.1 | -4.1 | -7.3 |

The mean of the last three values, over the heat of melting of 143 meV per atom, is the run's rise, which is about the share of the box that melted between those times. It misses what melted sooner, so it can be small in a hot run whose slab has gone. Its error is from the scatter between successive values, taken 1.6 times since they are correlated. The table also gives the share of each element's atoms in the slab that ended within 1.5 Å of where they began, and the share of the melt's atoms within 0.7 Å of the crystal's lattice, carried on beyond its faces, at the start and at the end. A run melts if its rise is over 6% and over twice its error. If instead no element kept 30% of its places, its slab counts as gone, by melting while it settled, provided that a colder run melted. Otherwise it has only left its places, as sliding would do too. It grows if half the melt ends on the lattice, or if the enthalpy fell by 6% and the share on the lattice rose by 10 points, since a cold melt also gives out heat by relaxing.

| T (K) | Rise (%) | S kept (%) | V kept (%) | Fe kept (%) | Te kept (%) | Melt on the lattice (%) | Verdict |
| --- | --- | --- | --- | --- | --- | --- | --- |
| 1020 | -4 ± 2 | 0 | 0 | 0 | 0 | 7 to 3 | left its places |
| 1150 | 5 ± 4 | 31 | 25 | 36 | 2 | 6 to 3 | steady |
| 1280 | 2 ± 3 | 0 | 0 | 0 | 0 | 4 to 1 | left its places |
| 1410 | 0 ± 5 | 23 | 23 | 18 | 0 | 5 to 7 | left its places |
| 1540 | 1 ± 4 | 0 | 0 | 0 | 0 | 1 to 4 | left its places |
| 1670 | 0 ± 6 | 0 | 0 | 0 | 0 | 4 to 3 | left its places |

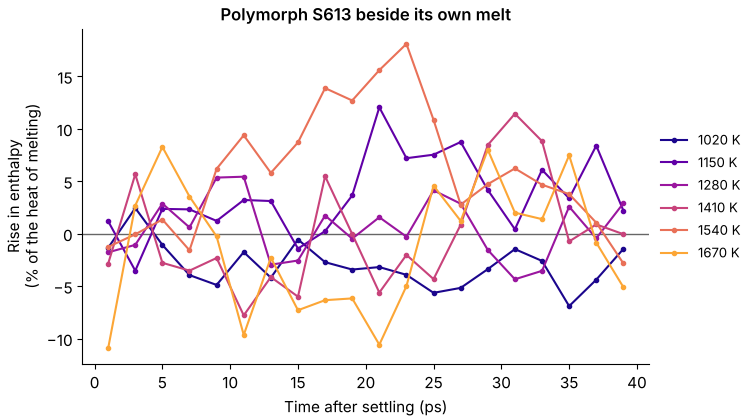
The enthalpy of a box of polymorph S613 and its melt against time, at 6 temperatures, from each run's start and as a share of the heat of melting. A rising line is melting, and a falling one is growth or a relaxing melt. A level line is a slab that neither melts nor grows, or one that has already gone.

Beside its own melt the slab's atoms left their places from 1280 K, but with no clear rise in the enthalpy. That may be melting, sliding or a change of structure, so the test gave no firm bound. A complex crystal grows far more slowly than it melts, and a slab this thin can melt a little below the bulk. This is melting to a liquid of the same composition, and a real sample may first split into other compounds, which takes longer than any of these runs.

### Runs at fixed temperatures

Independent runs began from the crystal at rest. Each settled for 10 ps and was measured for 20 ps at zero pressure, and then ran for 20 ps in its mean cell with a weak thermostat, so that the vibrations are undisturbed. The temperatures were chosen from the runs above. The enthalpy is measured from the crystal at rest, and errors are from five blocks.

| T set (K) | T found (K) | Enthalpy (meV/atom) | V (Å³/atom) | a (Å) | b (Å) | c (Å) | α (°) | β (°) | γ (°) |
| --- | --- | --- | --- | --- | --- | --- | --- | --- | --- |
| 300 | 299 | 78.0 ± 1.1 | 18.027 ± 0.014 | 3.487 ± 0.002 | 6.119 ± 0.006 | 28.760 ± 0.021 | 92.30 ± 0.10 | 91.26 ± 0.24 | 89.86 ± 0.04 |
| 525 | 523 | 139.5 ± 0.6 | 18.214 ± 0.011 | 3.504 ± 0.004 | 6.132 ± 0.007 | 28.857 ± 0.019 | 92.39 ± 0.35 | 89.23 ± 0.46 | 90.08 ± 0.13 |
| 750 | 739 | 201.3 ± 1.5 | 18.424 ± 0.015 | 3.536 ± 0.006 | 6.121 ± 0.014 | 29.054 ± 0.042 | 88.98 ± 0.22 | 94.25 ± 1.02 | 90.18 ± 0.10 |
| 950 | 976 | 269.2 ± 2.3 | 18.639 ± 0.023 | 3.551 ± 0.003 | 6.137 ± 0.015 | 29.261 ± 0.073 | 95.75 ± 1.01 | 89.50 ± 0.53 | 89.76 ± 0.13 |
| 1175 | 1195 | 337.2 ± 5.0 | 18.920 ± 0.047 | 3.561 ± 0.010 | 6.160 ± 0.007 | 29.543 ± 0.081 | 96.62 ± 0.27 | 88.92 ± 0.58 | 89.23 ± 0.15 |

A run that is still changing shows a drift. These are successive tenths of each measured stretch, as the enthalpy in meV per atom and V in Å³ per atom.

| Tenth | 300 K | 525 K | 750 K | 950 K | 1175 K |
| --- | --- | --- | --- | --- | --- |
| 1 | 80.2, 17.989 | 138.5, 18.166 | 197.0, 18.385 | 273.4, 18.728 | 333.8, 19.033 |
| 2 | 77.4, 17.994 | 138.3, 18.211 | 201.0, 18.465 | 269.0, 18.581 | 345.7, 18.851 |
| 3 | 78.4, 18.032 | 139.8, 18.174 | 196.6, 18.375 | 267.9, 18.527 | 329.3, 18.838 |
| 4 | 77.9, 18.103 | 139.1, 18.233 | 199.2, 18.415 | 265.6, 18.598 | 330.3, 18.709 |
| 5 | 78.1, 18.064 | 137.9, 18.245 | 197.3, 18.449 | 263.7, 18.734 | 337.5, 19.016 |
| 6 | 81.6, 18.015 | 145.5, 18.175 | 207.6, 18.363 | 259.4, 18.498 | 346.0, 18.775 |
| 7 | 74.1, 17.973 | 140.5, 18.218 | 195.5, 18.476 | 265.6, 18.658 | 357.6, 19.056 |
| 8 | 73.9, 18.023 | 137.7, 18.288 | 206.1, 18.483 | 281.3, 18.733 | 346.0, 19.079 |
| 9 | 78.7, 18.031 | 139.8, 18.212 | 208.8, 18.463 | 268.3, 18.650 | 325.9, 18.999 |
| 10 | 80.3, 18.048 | 137.8, 18.215 | 204.3, 18.362 | 277.7, 18.682 | 320.0, 18.841 |

Straight lines were put through the runs at 300 and 525 K. They take the two coldest runs, and further ones for as long as the framework stands, no element diffuses and the relaxed frame stays within 3 meV per atom of the coldest's (below). A line's slope is Σ (T − T̄) y / Σ (T − T̄)², where T is the temperature found and Σ (T − T̄)² = 25088 K². With y = ln V, the volume's expansion is 1.152/25088 = 46 ± 4 × 10⁻⁶/K. The same for a, b and c gives 22 ± 6, 10 ± 6 and 15 ± 4 × 10⁻⁶/K. With y the enthalpy in meV, the heat capacity is 6882/25088 = 0.2743 meV/K per atom, or 3.18 ± 0.06 k. The errors are from the blocks' errors, or from the points' scatter about the line where that is larger. These are means over that range with classical nuclei, and a classical harmonic crystal has exactly 3 k.

### Whether it survives

The last frame of each run was relaxed at 0 K, cell and all. A crystal that only vibrated returns to its starting energy, one that gathered defects ends above it, and an end below it is a lower structure or distortion that this box can hold. The framework counts as standing if the order's mean over the atoms is over 0.2 and some element's is over 0.3.

| T (K) | S order | V order | Fe order | Te order | Mean order | Relaxed energy (meV/atom) | Relaxed V (Å³/atom) | Atoms off their sites |
| --- | --- | --- | --- | --- | --- | --- | --- | --- |
| 300 | 0.94 | 0.96 | 0.95 | 0.18 | 0.86 | -0.1 | 17.819 | 32 Te |
| 525 | 0.85 | 0.88 | 0.90 | 0.64 | 0.85 | 0.6 | 17.825 | 13 Te |
| 750 | 0.54 | 0.59 | 0.77 | 0.17 | 0.57 | -1.8 | 17.811 | 64 S, 32 V, 26 Te |
| 950 | 0.67 | 0.62 | 0.76 | 0.20 | 0.64 | 2.6 | 17.860 | 48 S, 32 V, 16 Fe, 30 Te |
| 1175 | 0.53 | 0.41 | 0.64 | 0.19 | 0.51 | 4.0 | 17.870 | 16 S, 16 V, 32 Te |

The framework stood for 50 ps at 300, 525, 750, 950 and 1175 K. That from 750 K ended 1.8 meV per atom below the starting structure, with 122 atoms more than 0.7 Å from any starting site of their element. That from 1175 K ended 4.0 meV per atom above the starting structure, with 64 atoms more than 0.7 Å from any starting site of their element, and 525 and 950 K gave a higher state too. That from 300 K ended level with the starting structure, with 32 atoms more than 0.7 Å from any starting site of their element. Most V atoms were at some time over 1 Å from their first site at 750 and 1175 K, though no D was resolved. Wide swings, groups that turn or tilt, and a few hops can each do that. Te diffused through the standing framework at 750, 950 and 1175 K, with D = 3.9 × 10⁻⁵ cm²/s at 1175 K. Te changed place at 300 and 525 K without travelling far, whether by hops, by groups that turn or by a part that slid.

### Thermal motion

The atoms' paths were followed over the last 40 ps of each run.

The mean squared displacement of S, in Å²:

| Time (ps) | 300 K | 525 K | 750 K | 950 K | 1175 K |
| --- | --- | --- | --- | --- | --- |
| 0.05 | 0.037 | 0.065 | 0.093 | 0.123 | 0.158 |
| 0.10 | 0.042 | 0.079 | 0.117 | 0.162 | 0.224 |
| 0.15 | 0.055 | 0.096 | 0.139 | 0.187 | 0.258 |
| 0.26 | 0.054 | 0.091 | 0.133 | 0.185 | 0.269 |
| 0.46 | 0.062 | 0.091 | 0.129 | 0.180 | 0.282 |
| 0.77 | 0.075 | 0.106 | 0.149 | 0.207 | 0.326 |
| 1.33 | 0.048 | 0.094 | 0.154 | 0.216 | 0.332 |
| 2.29 | 0.077 | 0.111 | 0.167 | 0.210 | 0.291 |
| 3.98 | 0.068 | 0.116 | 0.182 | 0.234 | 0.320 |
| 6.02 | 0.059 | 0.110 | 0.198 | 0.263 | 0.321 |
| 8.01 | 0.076 | 0.116 | 0.226 | 0.289 | 0.337 |
| 10.00 | 0.061 | 0.118 | 0.247 | 0.307 | 0.368 |
| 11.98 | 0.068 | 0.118 | 0.266 | 0.327 | 0.371 |
| 13.97 | 0.073 | 0.120 | 0.269 | 0.340 | 0.341 |
| 16.01 | 0.069 | 0.111 | 0.235 | 0.321 | 0.318 |

The mean squared displacement of V, in Å²:

| Time (ps) | 300 K | 525 K | 750 K | 950 K | 1175 K |
| --- | --- | --- | --- | --- | --- |
| 0.05 | 0.030 | 0.051 | 0.073 | 0.093 | 0.123 |
| 0.10 | 0.071 | 0.122 | 0.171 | 0.217 | 0.290 |
| 0.15 | 0.100 | 0.167 | 0.232 | 0.291 | 0.392 |
| 0.26 | 0.072 | 0.112 | 0.161 | 0.210 | 0.311 |
| 0.46 | 0.101 | 0.142 | 0.196 | 0.258 | 0.395 |
| 0.77 | 0.114 | 0.150 | 0.208 | 0.272 | 0.440 |
| 1.33 | 0.070 | 0.130 | 0.221 | 0.293 | 0.456 |
| 2.29 | 0.116 | 0.160 | 0.242 | 0.283 | 0.387 |
| 3.98 | 0.103 | 0.169 | 0.271 | 0.324 | 0.435 |
| 6.02 | 0.087 | 0.161 | 0.296 | 0.374 | 0.442 |
| 8.01 | 0.118 | 0.175 | 0.343 | 0.430 | 0.454 |
| 10.00 | 0.093 | 0.173 | 0.378 | 0.451 | 0.514 |
| 11.98 | 0.105 | 0.172 | 0.407 | 0.480 | 0.524 |
| 13.97 | 0.105 | 0.179 | 0.414 | 0.519 | 0.491 |
| 16.01 | 0.107 | 0.163 | 0.354 | 0.477 | 0.404 |

The mean squared displacement of Fe, in Å²:

| Time (ps) | 300 K | 525 K | 750 K | 950 K | 1175 K |
| --- | --- | --- | --- | --- | --- |
| 0.05 | 0.030 | 0.053 | 0.074 | 0.097 | 0.122 |
| 0.10 | 0.080 | 0.144 | 0.204 | 0.271 | 0.345 |
| 0.15 | 0.106 | 0.193 | 0.282 | 0.386 | 0.510 |
| 0.26 | 0.076 | 0.145 | 0.228 | 0.346 | 0.522 |
| 0.46 | 0.073 | 0.122 | 0.175 | 0.248 | 0.383 |
| 0.77 | 0.081 | 0.138 | 0.206 | 0.302 | 0.470 |
| 1.33 | 0.069 | 0.139 | 0.212 | 0.300 | 0.464 |
| 2.29 | 0.085 | 0.141 | 0.216 | 0.293 | 0.436 |
| 3.98 | 0.077 | 0.147 | 0.217 | 0.303 | 0.462 |
| 6.02 | 0.075 | 0.143 | 0.229 | 0.319 | 0.458 |
| 8.01 | 0.084 | 0.141 | 0.240 | 0.329 | 0.453 |
| 10.00 | 0.075 | 0.143 | 0.257 | 0.335 | 0.483 |
| 11.98 | 0.079 | 0.144 | 0.255 | 0.346 | 0.511 |
| 13.97 | 0.085 | 0.146 | 0.264 | 0.343 | 0.460 |
| 16.01 | 0.082 | 0.146 | 0.236 | 0.344 | 0.447 |

The mean squared displacement of Te, in Å²:

| Time (ps) | 300 K | 525 K | 750 K | 950 K | 1175 K |
| --- | --- | --- | --- | --- | --- |
| 0.05 | 0.013 | 0.025 | 0.042 | 0.049 | 0.053 |
| 0.10 | 0.043 | 0.082 | 0.143 | 0.167 | 0.181 |
| 0.15 | 0.075 | 0.146 | 0.263 | 0.307 | 0.335 |
| 0.26 | 0.131 | 0.260 | 0.497 | 0.577 | 0.640 |
| 0.46 | 0.178 | 0.394 | 0.804 | 0.942 | 1.072 |
| 0.77 | 0.200 | 0.533 | 1.128 | 1.280 | 1.440 |
| 1.33 | 0.255 | 0.905 | 2.153 | 2.228 | 2.388 |
| 2.29 | 0.301 | 1.534 | 4.129 | 3.923 | 4.347 |
| 3.98 | 0.522 | 2.964 | 7.445 | 6.562 | 8.033 |
| 6.02 | 0.695 | 5.016 | 12.245 | 8.705 | 12.955 |
| 8.01 | 0.870 | 7.104 | 17.473 | 10.444 | 18.009 |
| 10.00 | 1.103 | 8.803 | 22.526 | 12.829 | 23.166 |
| 11.98 | 1.421 | 10.198 | 26.628 | 15.178 | 28.063 |
| 13.97 | 1.702 | 11.445 | 28.187 | 17.158 | 32.584 |
| 16.01 | 1.853 | 12.665 | 31.047 | 18.751 | 35.126 |

U is the variance of an atom's position along one direction, for the atoms that kept to one site, with their mean position over each picosecond within 1 Å of it, and B = 8π²U is the thermal factor that diffraction would measure. Their errors are from the scatter among copies of one site, and from how far the run was off its temperature, and are doubled, since the copies don't move independently. The counts and the furthest move compare an atom's mean position in the last picosecond with that in the first, so they leave out vibration and fast turning. D is a sixth of the slope of the mean squared displacement, between a tenth and four tenths of the run. It is resolved if it's over three times its error, from resampling the atoms, and ten atoms went beyond 2 Å, or if it's over twice its error and five went beyond 6 Å. The element then diffuses if two went beyond 6 Å, and otherwise D is an upper limit. Short of that, it changes place if any atom went beyond 2 Å, and strays if over a quarter of its atoms didn't keep to one site. Otherwise it vibrates, off its site if half its atoms ended over 0.5 Å from any.

| T (K) | Element | Atoms | Kept one site | Median from a site (Å) | U (Å²) | B (Å²) | Over 2 Å | Over 6 Å | Furthest (Å) | D (cm²/s) | Verdict |
| --- | --- | --- | --- | --- | --- | --- | --- | --- | --- | --- | --- |
| 300 | S | 128 | 128 | 0.04 | 0.0109 ± 0.0001 | 0.86 ± 0.01 | 0 | 0 | 0.4 | not resolved | vibrates |
| 300 | V | 32 | 32 | 0.07 | 0.0166 ± 0.0003 | 1.31 ± 0.02 | 0 | 0 | 0.3 | not resolved | vibrates |
| 300 | Fe | 80 | 80 | 0.03 | 0.0131 ± 0.0002 | 1.03 ± 0.02 | 0 | 0 | 0.3 | not resolved | vibrates |
| 300 | Te | 32 | 0 | 1.29 | none | none | 32 | 0 | 3.0 | at most 1.95e-6 ± 4.13e-8 | changes place |
| 525 | S | 128 | 128 | 0.22 | 0.0191 ± 0.0002 | 1.51 ± 0.01 | 0 | 0 | 0.6 | not resolved | vibrates |
| 525 | V | 32 | 32 | 0.32 | 0.0281 ± 0.0004 | 2.22 ± 0.03 | 0 | 0 | 0.5 | not resolved | vibrates |
| 525 | Fe | 80 | 80 | 0.16 | 0.0238 ± 0.0003 | 1.88 ± 0.02 | 0 | 0 | 0.4 | not resolved | vibrates |
| 525 | Te | 32 | 0 | 0.37 | none | none | 10 | 0 | 4.8 | at most 1.34e-5 ± 6.94e-7 | changes place |
| 750 | S | 128 | 80 | 0.51 | 0.0256 ± 0.0008 | 2.02 ± 0.06 | 0 | 0 | 0.6 | not resolved | strays |
| 750 | V | 32 | 7 | 0.72 | 0.0474 ± 0.0018 | 3.74 ± 0.14 | 0 | 0 | 0.5 | not resolved | strays |
| 750 | Fe | 80 | 80 | 0.30 | 0.0386 ± 0.0012 | 3.05 ± 0.10 | 0 | 0 | 0.4 | not resolved | vibrates |
| 750 | Te | 32 | 0 | 1.60 | none | none | 32 | 11 | 9.9 | 3.33e-5 ± 2.43e-6 | diffuses |
| 950 | S | 128 | 110 | 0.38 | 0.0405 ± 0.0023 | 3.20 ± 0.18 | 0 | 0 | 0.6 | not resolved | vibrates |
| 950 | V | 32 | 16 | 0.62 | 0.0582 ± 0.0033 | 4.60 ± 0.26 | 0 | 0 | 0.5 | not resolved | strays |
| 950 | Fe | 80 | 80 | 0.23 | 0.0537 ± 0.0031 | 4.24 ± 0.24 | 0 | 0 | 0.5 | not resolved | vibrates |
| 950 | Te | 32 | 0 | 1.48 | none | none | 30 | 11 | 10.2 | 1.73e-5 ± 1.66e-6 | diffuses |
| 1175 | S | 128 | 80 | 0.67 | 0.0465 ± 0.0016 | 3.67 ± 0.13 | 0 | 0 | 0.3 | not resolved | strays |
| 1175 | V | 32 | 7 | 1.03 | 0.0697 ± 0.0033 | 5.51 ± 0.26 | 0 | 0 | 0.3 | not resolved | strays |
| 1175 | Fe | 80 | 75 | 0.45 | 0.0745 ± 0.0028 | 5.88 ± 0.22 | 0 | 0 | 1.5 | not resolved | vibrates |
| 1175 | Te | 32 | 0 | 1.32 | none | none | 28 | 4 | 7.0 | 3.89e-5 ± 3.49e-6 | diffuses |

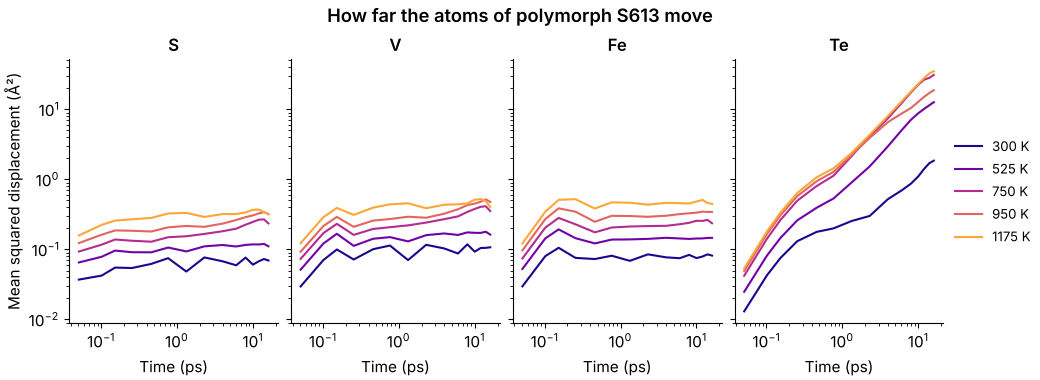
Each element's mean squared displacement against time in polymorph S613, with no defects put in. A level line is bounded motion, such as vibration or a group's turning, and one that keeps rising is hopping, diffusion or the sliding of layers or chains.

### Radial distributions

g(r) is the density of one element's atoms at a distance r from another's, over their mean density. It was gathered in the mean cell in steps of 0.05 Å, and is printed in steps of 0.1 Å from the first that isn't empty.

At 300 K:

| r (Å) | S–S | S–V | S–Fe | S–Te | V–V | V–Fe | V–Te | Fe–Fe | Fe–Te | Te–Te |
| --- | --- | --- | --- | --- | --- | --- | --- | --- | --- | --- |
| 2.15 | 0 | 0.03 | 0 | 0 | 0 | 0 | 0 | 0 | 0 | 0 |
| 2.25 | 0 | 1.63 | 0.32 | 0 | 0 | 0 | 0 | 0 | 0 | 0 |
| 2.35 | 0 | 8.83 | 4.25 | 0 | 0 | 0 | 0 | 0 | 0 | 0 |
| 2.45 | 0 | 10.34 | 11.25 | 0 | 0 | 0 | 0 | 0 | 0 | 0 |
| 2.55 | 0 | 6.45 | 9.10 | 0 | 0 | 0 | 0 | 0.05 | 0 | 0.17 |
| 2.65 | 0 | 2.44 | 3.46 | 0 | 0 | 0.06 | 0 | 0.22 | 0 | 4.31 |
| 2.75 | 0 | 0.55 | 0.77 | 0 | 0 | 0.37 | 0 | 0.85 | 0 | 9.60 |
| 2.85 | 0 | 0.06 | 0.11 | 0.01 | 0 | 1.18 | 0 | 1.99 | 0 | 3.78 |
| 2.95 | 0 | 0 | 0.01 | 0.03 | 0 | 1.55 | 0 | 2.08 | 0 | 5.96 |
| 3.05 | 0.01 | 0 | 0 | 0.15 | 0.08 | 1.41 | 0 | 1.33 | 0 | 9.05 |
| 3.15 | 0.07 | 0 | 0 | 0.37 | 0.97 | 0.74 | 0 | 0.77 | 0 | 8.12 |
| 3.25 | 0.71 | 0 | 0 | 0.74 | 3.52 | 0.18 | 0 | 1.69 | 0 | 4.97 |
| 3.35 | 3.56 | 0 | 0 | 1.02 | 9.43 | 0.01 | 0 | 3.98 | 0 | 3.89 |
| 3.45 | 8.41 | 0 | 0 | 1.02 | 14.89 | 0 | 0 | 7.00 | 0 | 3.88 |
| 3.55 | 9.10 | 0 | 0 | 0.86 | 15.50 | 0 | 0 | 7.39 | 0 | 3.18 |
| 3.65 | 4.61 | 0 | 0 | 0.71 | 10.34 | 0 | 0 | 5.14 | 0 | 2.48 |
| 3.75 | 1.15 | 0 | 0 | 0.62 | 3.91 | 0 | 0 | 2.18 | 0 | 1.76 |
| 3.85 | 0.15 | 0.02 | 0.02 | 0.51 | 0.78 | 0 | 0.03 | 0.52 | 0 | 1.83 |
| 3.95 | 0.01 | 0.16 | 0.10 | 0.38 | 0.09 | 0 | 0.12 | 0.09 | 0 | 2.88 |
| 4.05 | 0 | 0.72 | 0.53 | 0.31 | 0 | 0 | 0.37 | 0.01 | 0 | 4.53 |
| 4.15 | 0 | 1.84 | 1.52 | 0.31 | 0 | 0.01 | 0.95 | 0.05 | 0 | 5.43 |
| 4.25 | 0 | 2.78 | 2.80 | 0.29 | 0 | 0.11 | 1.37 | 0.42 | 0 | 5.17 |
| 4.35 | 0 | 2.59 | 2.91 | 0.29 | 0 | 0.61 | 1.41 | 1.55 | 0 | 5.65 |
| 4.45 | 0 | 1.38 | 1.96 | 0.26 | 0 | 2.24 | 1.43 | 3.70 | 0 | 6.19 |
| 4.55 | 0 | 0.48 | 1.10 | 0.24 | 0 | 3.91 | 1.21 | 4.73 | 0 | 5.59 |
| 4.65 | 0.02 | 0.37 | 1.20 | 0.22 | 0 | 3.89 | 1.15 | 3.74 | 0 | 4.62 |
| 4.75 | 0.38 | 0.84 | 1.64 | 0.24 | 0 | 2.12 | 1.33 | 2.07 | 0 | 3.68 |
| 4.85 | 1.40 | 1.14 | 1.60 | 0.22 | 0 | 0.73 | 1.48 | 0.95 | 0 | 2.65 |
| 4.95 | 2.18 | 1.01 | 1.02 | 0.21 | 0 | 0.16 | 1.63 | 0.81 | 0 | 2.07 |
| 5.05 | 1.65 | 0.41 | 0.37 | 0.21 | 0 | 0.02 | 1.58 | 0.69 | 0 | 1.97 |
| 5.15 | 0.68 | 0.15 | 0.11 | 0.27 | 0 | 0 | 1.35 | 0.36 | 0 | 2.34 |
| 5.25 | 0.14 | 0.38 | 0.28 | 0.35 | 0 | 0 | 1.27 | 0.12 | 0 | 2.73 |
| 5.35 | 0.03 | 1.38 | 1.18 | 0.42 | 0 | 0 | 1.23 | 0.03 | 0 | 3.06 |
| 5.45 | 0.03 | 2.82 | 2.97 | 0.56 | 0 | 0 | 1.43 | 0.01 | 0 | 2.71 |
| 5.55 | 0.10 | 3.56 | 4.17 | 0.67 | 0 | 0.01 | 1.71 | 0.05 | 0 | 2.09 |
| 5.65 | 0.21 | 2.52 | 3.52 | 0.81 | 0.06 | 0.05 | 1.71 | 0.20 | 0 | 1.36 |
| 5.75 | 0.40 | 1.12 | 2.15 | 0.97 | 0.41 | 0.13 | 1.61 | 0.57 | 0 | 0.74 |
| 5.85 | 1.03 | 0.63 | 1.43 | 1.12 | 1.75 | 0.18 | 1.40 | 1.27 | 0 | 0.55 |
| 5.95 | 2.68 | 0.78 | 1.18 | 1.06 | 3.83 | 0.24 | 1.29 | 2.26 | 0 | 0.92 |

At 525 K:

| r (Å) | S–S | S–V | S–Fe | S–Te | V–V | V–Fe | V–Te | Fe–Fe | Fe–Te | Te–Te |
| --- | --- | --- | --- | --- | --- | --- | --- | --- | --- | --- |
| 2.15 | 0 | 0.23 | 0.05 | 0 | 0 | 0 | 0 | 0 | 0 | 0 |
| 2.25 | 0 | 2.46 | 1.16 | 0 | 0 | 0 | 0 | 0 | 0 | 0 |
| 2.35 | 0 | 8.02 | 5.30 | 0 | 0 | 0 | 0 | 0 | 0 | 0 |
| 2.45 | 0 | 9.51 | 9.00 | 0 | 0 | 0.01 | 0 | 0.06 | 0 | 0 |
| 2.55 | 0 | 6.17 | 7.53 | 0.01 | 0 | 0.04 | 0 | 0.16 | 0 | 0.91 |
| 2.65 | 0 | 2.72 | 4.02 | 0 | 0 | 0.21 | 0 | 0.47 | 0 | 3.76 |
| 2.75 | 0 | 0.99 | 1.62 | 0.03 | 0 | 0.55 | 0 | 0.99 | 0 | 7.22 |
| 2.85 | 0 | 0.30 | 0.50 | 0.05 | 0 | 0.99 | 0 | 1.51 | 0 | 7.13 |
| 2.95 | 0 | 0.08 | 0.16 | 0.16 | 0.09 | 1.27 | 0 | 1.75 | 0 | 5.67 |
| 3.05 | 0.04 | 0.01 | 0.05 | 0.28 | 0.40 | 1.10 | 0 | 1.62 | 0 | 6.42 |
| 3.15 | 0.30 | 0 | 0.01 | 0.43 | 1.83 | 0.84 | 0 | 1.50 | 0 | 6.51 |
| 3.25 | 1.35 | 0 | 0 | 0.56 | 4.73 | 0.38 | 0 | 2.43 | 0 | 5.35 |
| 3.35 | 3.78 | 0 | 0 | 0.78 | 9.10 | 0.12 | 0 | 3.93 | 0 | 4.75 |
| 3.45 | 6.88 | 0 | 0 | 0.84 | 11.93 | 0.03 | 0 | 5.26 | 0 | 3.98 |
| 3.55 | 7.60 | 0 | 0 | 0.68 | 12.61 | 0.01 | 0.01 | 5.86 | 0 | 3.41 |
| 3.65 | 5.00 | 0 | 0 | 0.71 | 10.04 | 0 | 0.01 | 4.75 | 0 | 3.11 |
| 3.75 | 2.20 | 0.02 | 0.02 | 0.62 | 5.84 | 0 | 0.03 | 2.95 | 0 | 2.70 |
| 3.85 | 0.63 | 0.08 | 0.08 | 0.58 | 2.48 | 0 | 0.10 | 1.47 | 0 | 3.25 |
| 3.95 | 0.10 | 0.33 | 0.28 | 0.47 | 0.59 | 0 | 0.19 | 0.56 | 0 | 3.95 |
| 4.05 | 0.02 | 0.87 | 0.73 | 0.40 | 0.10 | 0.02 | 0.45 | 0.18 | 0 | 5.43 |
| 4.15 | 0 | 1.65 | 1.50 | 0.32 | 0.02 | 0.08 | 0.74 | 0.30 | 0 | 5.88 |
| 4.25 | 0 | 2.26 | 2.19 | 0.30 | 0 | 0.33 | 0.97 | 0.79 | 0 | 5.57 |
| 4.35 | 0 | 2.25 | 2.38 | 0.28 | 0 | 1.05 | 1.29 | 1.93 | 0 | 5.23 |
| 4.45 | 0 | 1.52 | 2.02 | 0.26 | 0 | 2.14 | 1.42 | 3.00 | 0 | 4.63 |
| 4.55 | 0.01 | 0.90 | 1.62 | 0.26 | 0 | 3.05 | 1.41 | 3.65 | 0 | 4.23 |
| 4.65 | 0.11 | 0.63 | 1.40 | 0.26 | 0 | 3.06 | 1.36 | 3.35 | 0 | 3.49 |
| 4.75 | 0.50 | 0.77 | 1.45 | 0.27 | 0 | 2.17 | 1.46 | 2.29 | 0 | 3.29 |
| 4.85 | 1.30 | 0.94 | 1.34 | 0.28 | 0 | 1.22 | 1.46 | 1.53 | 0 | 2.80 |
| 4.95 | 1.75 | 0.82 | 1.03 | 0.27 | 0 | 0.50 | 1.43 | 1.02 | 0 | 2.18 |
| 5.05 | 1.47 | 0.56 | 0.63 | 0.33 | 0 | 0.17 | 1.40 | 0.62 | 0 | 2.22 |
| 5.15 | 0.86 | 0.40 | 0.38 | 0.33 | 0 | 0.07 | 1.52 | 0.38 | 0 | 2.21 |
| 5.25 | 0.38 | 0.68 | 0.63 | 0.35 | 0 | 0.01 | 1.30 | 0.24 | 0 | 2.16 |
| 5.35 | 0.13 | 1.39 | 1.38 | 0.42 | 0 | 0.01 | 1.35 | 0.13 | 0 | 1.88 |
| 5.45 | 0.07 | 2.41 | 2.48 | 0.46 | 0.02 | 0.01 | 1.43 | 0.08 | 0 | 1.65 |
| 5.55 | 0.11 | 2.79 | 3.20 | 0.58 | 0.08 | 0.02 | 1.46 | 0.16 | 0 | 1.65 |
| 5.65 | 0.24 | 2.46 | 3.18 | 0.70 | 0.26 | 0.06 | 1.45 | 0.34 | 0 | 1.53 |
| 5.75 | 0.51 | 1.61 | 2.50 | 0.80 | 0.78 | 0.12 | 1.40 | 0.74 | 0 | 1.35 |
| 5.85 | 1.20 | 1.01 | 1.82 | 0.97 | 1.71 | 0.18 | 1.43 | 1.28 | 0 | 1.33 |
| 5.95 | 2.42 | 0.72 | 1.29 | 0.99 | 3.14 | 0.22 | 1.23 | 1.90 | 0 | 1.61 |

At 750 K:

| r (Å) | S–S | S–V | S–Fe | S–Te | V–V | V–Fe | V–Te | Fe–Fe | Fe–Te | Te–Te |
| --- | --- | --- | --- | --- | --- | --- | --- | --- | --- | --- |
| 2.05 | 0 | 0.02 | 0.01 | 0 | 0 | 0 | 0 | 0 | 0 | 0 |
| 2.15 | 0 | 0.50 | 0.31 | 0 | 0 | 0 | 0 | 0 | 0 | 0 |
| 2.25 | 0 | 3.43 | 1.97 | 0 | 0 | 0 | 0 | 0.01 | 0 | 0 |
| 2.35 | 0 | 7.42 | 5.64 | 0 | 0 | 0 | 0 | 0.02 | 0 | 0 |
| 2.45 | 0 | 8.20 | 7.51 | 0.01 | 0 | 0.03 | 0 | 0.10 | 0 | 0.03 |
| 2.55 | 0 | 5.88 | 6.39 | 0.03 | 0 | 0.09 | 0 | 0.32 | 0 | 0.94 |
| 2.65 | 0 | 3.12 | 4.02 | 0.05 | 0 | 0.28 | 0 | 0.66 | 0 | 3.99 |
| 2.75 | 0 | 1.33 | 2.05 | 0.10 | 0.08 | 0.59 | 0 | 0.94 | 0 | 6.97 |
| 2.85 | 0 | 0.54 | 0.97 | 0.15 | 0.10 | 0.92 | 0 | 1.36 | 0 | 6.72 |
| 2.95 | 0.04 | 0.19 | 0.42 | 0.26 | 0.38 | 1.06 | 0 | 1.69 | 0 | 6.14 |
| 3.05 | 0.14 | 0.08 | 0.18 | 0.32 | 1.45 | 1.04 | 0 | 1.82 | 0 | 6.02 |
| 3.15 | 0.59 | 0.01 | 0.07 | 0.43 | 2.73 | 0.83 | 0 | 2.10 | 0 | 5.25 |
| 3.25 | 1.82 | 0 | 0.02 | 0.52 | 4.93 | 0.41 | 0 | 2.75 | 0 | 5.31 |
| 3.35 | 3.87 | 0 | 0.01 | 0.53 | 7.87 | 0.20 | 0 | 3.60 | 0 | 5.61 |
| 3.45 | 5.88 | 0 | 0 | 0.53 | 9.55 | 0.09 | 0 | 4.31 | 0 | 4.50 |
| 3.55 | 6.29 | 0 | 0.01 | 0.47 | 10.68 | 0.03 | 0.01 | 4.86 | 0 | 4.15 |
| 3.65 | 4.95 | 0.01 | 0.02 | 0.56 | 9.85 | 0.01 | 0.02 | 4.31 | 0 | 3.87 |
| 3.75 | 2.78 | 0.04 | 0.06 | 0.49 | 7.09 | 0 | 0.03 | 3.07 | 0 | 3.50 |
| 3.85 | 1.21 | 0.18 | 0.20 | 0.51 | 3.24 | 0 | 0.09 | 1.98 | 0 | 3.45 |
| 3.95 | 0.39 | 0.47 | 0.42 | 0.46 | 1.66 | 0.01 | 0.23 | 1.11 | 0 | 4.02 |
| 4.05 | 0.11 | 0.87 | 0.86 | 0.45 | 0.40 | 0.06 | 0.42 | 0.67 | 0 | 5.11 |
| 4.15 | 0.02 | 1.58 | 1.38 | 0.41 | 0.14 | 0.22 | 0.58 | 0.65 | 0 | 5.12 |
| 4.25 | 0 | 1.89 | 1.81 | 0.42 | 0.02 | 0.61 | 0.95 | 1.17 | 0 | 5.29 |
| 4.35 | 0 | 1.87 | 2.01 | 0.38 | 0 | 1.20 | 1.16 | 1.88 | 0 | 5.13 |
| 4.45 | 0 | 1.62 | 2.02 | 0.40 | 0 | 1.91 | 1.24 | 2.71 | 0 | 4.36 |
| 4.55 | 0.05 | 1.21 | 1.78 | 0.39 | 0 | 2.57 | 1.34 | 3.06 | 0 | 3.60 |
| 4.65 | 0.21 | 0.85 | 1.56 | 0.37 | 0 | 2.49 | 1.51 | 2.71 | 0 | 3.29 |
| 4.75 | 0.62 | 0.76 | 1.42 | 0.35 | 0 | 2.09 | 1.48 | 2.39 | 0 | 2.62 |
| 4.85 | 1.16 | 0.79 | 1.25 | 0.35 | 0 | 1.36 | 1.57 | 1.76 | 0 | 2.58 |
| 4.95 | 1.43 | 0.79 | 1.00 | 0.36 | 0 | 0.82 | 1.52 | 1.16 | 0 | 2.29 |
| 5.05 | 1.30 | 0.62 | 0.77 | 0.36 | 0 | 0.40 | 1.38 | 0.82 | 0 | 1.99 |
| 5.15 | 0.92 | 0.65 | 0.70 | 0.35 | 0 | 0.15 | 1.40 | 0.54 | 0 | 1.88 |
| 5.25 | 0.52 | 0.81 | 0.89 | 0.34 | 0 | 0.05 | 1.32 | 0.31 | 0 | 1.73 |
| 5.35 | 0.25 | 1.39 | 1.46 | 0.38 | 0.02 | 0.03 | 1.32 | 0.21 | 0 | 1.67 |
| 5.45 | 0.17 | 2.02 | 2.13 | 0.42 | 0.02 | 0.03 | 1.30 | 0.19 | 0 | 1.52 |
| 5.55 | 0.18 | 2.38 | 2.72 | 0.48 | 0.11 | 0.03 | 1.31 | 0.27 | 0 | 1.39 |
| 5.65 | 0.30 | 2.28 | 2.83 | 0.57 | 0.45 | 0.09 | 1.31 | 0.49 | 0 | 1.45 |
| 5.75 | 0.64 | 1.82 | 2.48 | 0.64 | 1.02 | 0.14 | 1.24 | 0.85 | 0 | 1.71 |
| 5.85 | 1.27 | 1.27 | 1.95 | 0.81 | 1.84 | 0.17 | 1.28 | 1.24 | 0 | 2.09 |
| 5.95 | 2.20 | 0.87 | 1.47 | 0.81 | 2.59 | 0.24 | 1.22 | 1.68 | 0 | 2.16 |

At 950 K:

| r (Å) | S–S | S–V | S–Fe | S–Te | V–V | V–Fe | V–Te | Fe–Fe | Fe–Te | Te–Te |
| --- | --- | --- | --- | --- | --- | --- | --- | --- | --- | --- |
| 2.05 | 0 | 0.05 | 0.03 | 0 | 0 | 0 | 0 | 0 | 0 | 0 |
| 2.15 | 0 | 0.81 | 0.59 | 0 | 0 | 0 | 0 | 0 | 0 | 0 |
| 2.25 | 0 | 3.54 | 2.62 | 0 | 0 | 0 | 0 | 0.01 | 0 | 0 |
| 2.35 | 0 | 7.24 | 5.44 | 0 | 0 | 0.01 | 0 | 0.03 | 0 | 0 |
| 2.45 | 0 | 7.57 | 6.49 | 0.01 | 0 | 0.03 | 0 | 0.16 | 0 | 0.08 |
| 2.55 | 0 | 5.74 | 5.82 | 0.05 | 0 | 0.17 | 0 | 0.41 | 0 | 0.84 |
| 2.65 | 0 | 3.19 | 3.72 | 0.06 | 0 | 0.27 | 0 | 0.63 | 0 | 3.12 |
| 2.75 | 0 | 1.65 | 2.27 | 0.13 | 0.06 | 0.62 | 0 | 1.09 | 0 | 6.97 |
| 2.85 | 0.02 | 0.66 | 1.27 | 0.18 | 0.10 | 0.83 | 0 | 1.46 | 0 | 7.33 |
| 2.95 | 0.07 | 0.30 | 0.70 | 0.20 | 0.74 | 0.88 | 0 | 1.72 | 0 | 6.50 |
| 3.05 | 0.26 | 0.11 | 0.34 | 0.30 | 1.52 | 0.89 | 0 | 1.83 | 0 | 5.44 |
| 3.15 | 0.87 | 0.03 | 0.19 | 0.41 | 3.20 | 0.71 | 0.01 | 2.22 | 0 | 5.64 |
| 3.25 | 2.04 | 0.02 | 0.09 | 0.47 | 5.16 | 0.49 | 0 | 2.83 | 0 | 5.68 |
| 3.35 | 3.73 | 0.01 | 0.04 | 0.51 | 6.86 | 0.33 | 0.01 | 3.52 | 0 | 4.66 |
| 3.45 | 5.09 | 0 | 0.02 | 0.53 | 9.16 | 0.18 | 0.01 | 3.87 | 0 | 4.45 |
| 3.55 | 5.53 | 0.01 | 0.03 | 0.53 | 9.92 | 0.09 | 0.01 | 4.19 | 0 | 3.91 |
| 3.65 | 4.63 | 0.05 | 0.06 | 0.54 | 9.06 | 0.03 | 0.04 | 3.81 | 0 | 4.08 |
| 3.75 | 3.08 | 0.08 | 0.14 | 0.52 | 6.77 | 0.02 | 0.12 | 3.21 | 0 | 4.18 |
| 3.85 | 1.71 | 0.24 | 0.29 | 0.51 | 4.38 | 0.01 | 0.18 | 2.25 | 0 | 4.06 |
| 3.95 | 0.74 | 0.55 | 0.52 | 0.52 | 2.27 | 0.04 | 0.28 | 1.43 | 0 | 4.66 |
| 4.05 | 0.29 | 0.92 | 0.87 | 0.43 | 0.90 | 0.13 | 0.51 | 1.06 | 0 | 4.49 |
| 4.15 | 0.09 | 1.30 | 1.26 | 0.44 | 0.30 | 0.29 | 0.63 | 1.04 | 0 | 4.45 |
| 4.25 | 0.02 | 1.78 | 1.61 | 0.38 | 0.07 | 0.61 | 0.85 | 1.35 | 0 | 4.79 |
| 4.35 | 0.02 | 1.75 | 1.74 | 0.41 | 0.03 | 1.18 | 1.12 | 1.76 | 0 | 4.62 |
| 4.45 | 0.02 | 1.57 | 1.89 | 0.35 | 0.01 | 1.81 | 1.12 | 2.36 | 0 | 4.34 |
| 4.55 | 0.10 | 1.23 | 1.73 | 0.35 | 0 | 2.13 | 1.32 | 2.55 | 0 | 3.75 |
| 4.65 | 0.30 | 0.97 | 1.57 | 0.35 | 0 | 2.18 | 1.46 | 2.53 | 0 | 3.43 |
| 4.75 | 0.65 | 0.82 | 1.41 | 0.35 | 0 | 2.00 | 1.34 | 2.27 | 0 | 2.94 |
| 4.85 | 1.02 | 0.83 | 1.28 | 0.35 | 0 | 1.44 | 1.37 | 1.86 | 0 | 2.41 |
| 4.95 | 1.21 | 0.71 | 1.05 | 0.36 | 0 | 0.99 | 1.36 | 1.37 | 0 | 2.50 |
| 5.05 | 1.17 | 0.67 | 0.92 | 0.32 | 0 | 0.58 | 1.27 | 1.01 | 0 | 2.06 |
| 5.15 | 0.89 | 0.72 | 0.92 | 0.35 | 0.01 | 0.32 | 1.56 | 0.69 | 0 | 1.91 |
| 5.25 | 0.62 | 1.00 | 1.13 | 0.36 | 0.02 | 0.16 | 1.49 | 0.44 | 0 | 1.55 |
| 5.35 | 0.37 | 1.38 | 1.49 | 0.43 | 0.03 | 0.07 | 1.43 | 0.32 | 0 | 1.49 |
| 5.45 | 0.26 | 1.85 | 1.95 | 0.46 | 0.10 | 0.06 | 1.53 | 0.32 | 0 | 1.56 |
| 5.55 | 0.26 | 2.10 | 2.39 | 0.49 | 0.18 | 0.06 | 1.30 | 0.41 | 0 | 1.51 |
| 5.65 | 0.41 | 2.15 | 2.53 | 0.58 | 0.60 | 0.07 | 1.26 | 0.56 | 0 | 1.59 |
| 5.75 | 0.72 | 1.84 | 2.36 | 0.65 | 0.93 | 0.11 | 1.34 | 0.86 | 0 | 1.76 |
| 5.85 | 1.27 | 1.39 | 2.00 | 0.71 | 1.71 | 0.19 | 1.23 | 1.24 | 0 | 2.00 |
| 5.95 | 1.98 | 0.98 | 1.52 | 0.81 | 2.41 | 0.26 | 1.31 | 1.55 | 0 | 2.22 |

At 1175 K:

| r (Å) | S–S | S–V | S–Fe | S–Te | V–V | V–Fe | V–Te | Fe–Fe | Fe–Te | Te–Te |
| --- | --- | --- | --- | --- | --- | --- | --- | --- | --- | --- |
| 2.05 | 0 | 0.14 | 0.15 | 0 | 0 | 0 | 0 | 0 | 0 | 0 |
| 2.15 | 0 | 1.16 | 0.93 | 0 | 0 | 0 | 0 | 0.01 | 0 | 0 |
| 2.25 | 0 | 4.31 | 3.15 | 0 | 0 | 0.01 | 0 | 0.04 | 0 | 0 |
| 2.35 | 0 | 6.54 | 5.27 | 0.01 | 0 | 0.04 | 0 | 0.11 | 0 | 0 |
| 2.45 | 0 | 6.75 | 5.76 | 0.02 | 0 | 0.07 | 0 | 0.28 | 0 | 0 |
| 2.55 | 0 | 5.39 | 4.73 | 0.03 | 0 | 0.16 | 0 | 0.49 | 0 | 1.26 |
| 2.65 | 0 | 3.17 | 3.58 | 0.06 | 0.05 | 0.34 | 0 | 0.74 | 0 | 3.64 |
| 2.75 | 0.01 | 1.81 | 2.38 | 0.08 | 0.09 | 0.53 | 0 | 1.01 | 0 | 6.77 |
| 2.85 | 0.03 | 0.95 | 1.45 | 0.14 | 0.36 | 0.65 | 0 | 1.36 | 0 | 6.87 |
| 2.95 | 0.19 | 0.50 | 0.92 | 0.20 | 0.77 | 0.76 | 0 | 1.87 | 0 | 6.31 |
| 3.05 | 0.47 | 0.23 | 0.58 | 0.30 | 2.03 | 0.72 | 0 | 1.99 | 0 | 6.49 |
| 3.15 | 1.11 | 0.13 | 0.34 | 0.35 | 3.44 | 0.71 | 0 | 2.42 | 0 | 5.45 |
| 3.25 | 2.12 | 0.06 | 0.21 | 0.52 | 5.11 | 0.60 | 0.01 | 2.94 | 0 | 5.06 |
| 3.35 | 3.48 | 0.02 | 0.13 | 0.46 | 7.33 | 0.40 | 0 | 3.26 | 0 | 4.57 |
| 3.45 | 4.42 | 0.03 | 0.10 | 0.56 | 8.13 | 0.24 | 0.01 | 3.50 | 0 | 4.31 |
| 3.55 | 4.83 | 0.02 | 0.09 | 0.59 | 8.82 | 0.16 | 0.01 | 3.49 | 0 | 3.75 |
| 3.65 | 4.23 | 0.07 | 0.14 | 0.54 | 7.84 | 0.09 | 0.09 | 3.20 | 0 | 3.65 |
| 3.75 | 3.21 | 0.14 | 0.22 | 0.54 | 6.72 | 0.04 | 0.07 | 2.96 | 0 | 4.04 |
| 3.85 | 2.08 | 0.30 | 0.39 | 0.51 | 4.77 | 0.05 | 0.19 | 2.39 | 0 | 4.30 |
| 3.95 | 1.14 | 0.61 | 0.61 | 0.46 | 2.65 | 0.09 | 0.33 | 1.92 | 0 | 4.72 |
| 4.05 | 0.59 | 0.95 | 0.85 | 0.43 | 1.60 | 0.15 | 0.50 | 1.55 | 0 | 4.89 |
| 4.15 | 0.27 | 1.25 | 1.14 | 0.40 | 0.76 | 0.41 | 0.59 | 1.53 | 0 | 4.95 |
| 4.25 | 0.11 | 1.48 | 1.40 | 0.41 | 0.36 | 0.78 | 0.83 | 1.65 | 0 | 5.19 |
| 4.35 | 0.05 | 1.61 | 1.55 | 0.40 | 0.13 | 1.21 | 0.91 | 1.80 | 0 | 4.85 |
| 4.45 | 0.07 | 1.44 | 1.66 | 0.35 | 0.02 | 1.55 | 1.11 | 2.07 | 0 | 4.16 |
| 4.55 | 0.15 | 1.27 | 1.62 | 0.36 | 0.01 | 1.81 | 1.35 | 2.21 | 0 | 3.91 |
| 4.65 | 0.39 | 1.10 | 1.55 | 0.34 | 0 | 1.82 | 1.37 | 2.14 | 0 | 3.36 |
| 4.75 | 0.64 | 0.94 | 1.37 | 0.29 | 0 | 1.65 | 1.24 | 2.00 | 0 | 3.08 |
| 4.85 | 0.89 | 0.77 | 1.29 | 0.33 | 0 | 1.45 | 1.44 | 1.75 | 0 | 2.65 |
| 4.95 | 1.03 | 0.66 | 1.22 | 0.33 | 0 | 1.13 | 1.43 | 1.47 | 0 | 2.26 |
| 5.05 | 0.99 | 0.77 | 1.12 | 0.32 | 0 | 0.76 | 1.37 | 1.12 | 0 | 1.95 |
| 5.15 | 0.83 | 0.86 | 1.15 | 0.37 | 0.01 | 0.49 | 1.31 | 0.92 | 0 | 2.05 |
| 5.25 | 0.65 | 1.05 | 1.33 | 0.39 | 0.02 | 0.33 | 1.49 | 0.64 | 0 | 1.75 |
| 5.35 | 0.48 | 1.42 | 1.52 | 0.43 | 0.04 | 0.21 | 1.51 | 0.57 | 0 | 1.79 |
| 5.45 | 0.39 | 1.75 | 1.85 | 0.48 | 0.19 | 0.12 | 1.40 | 0.50 | 0 | 1.69 |
| 5.55 | 0.40 | 1.93 | 2.07 | 0.51 | 0.29 | 0.10 | 1.46 | 0.59 | 0 | 1.79 |
| 5.65 | 0.53 | 1.96 | 2.15 | 0.59 | 0.75 | 0.08 | 1.33 | 0.72 | 0 | 1.59 |
| 5.75 | 0.82 | 1.73 | 2.09 | 0.68 | 1.04 | 0.12 | 1.22 | 0.92 | 0 | 1.78 |
| 5.85 | 1.24 | 1.43 | 1.90 | 0.74 | 1.54 | 0.15 | 1.21 | 1.19 | 0 | 1.84 |
| 5.95 | 1.76 | 1.09 | 1.58 | 0.77 | 2.22 | 0.22 | 1.21 | 1.37 | 0 | 2.00 |

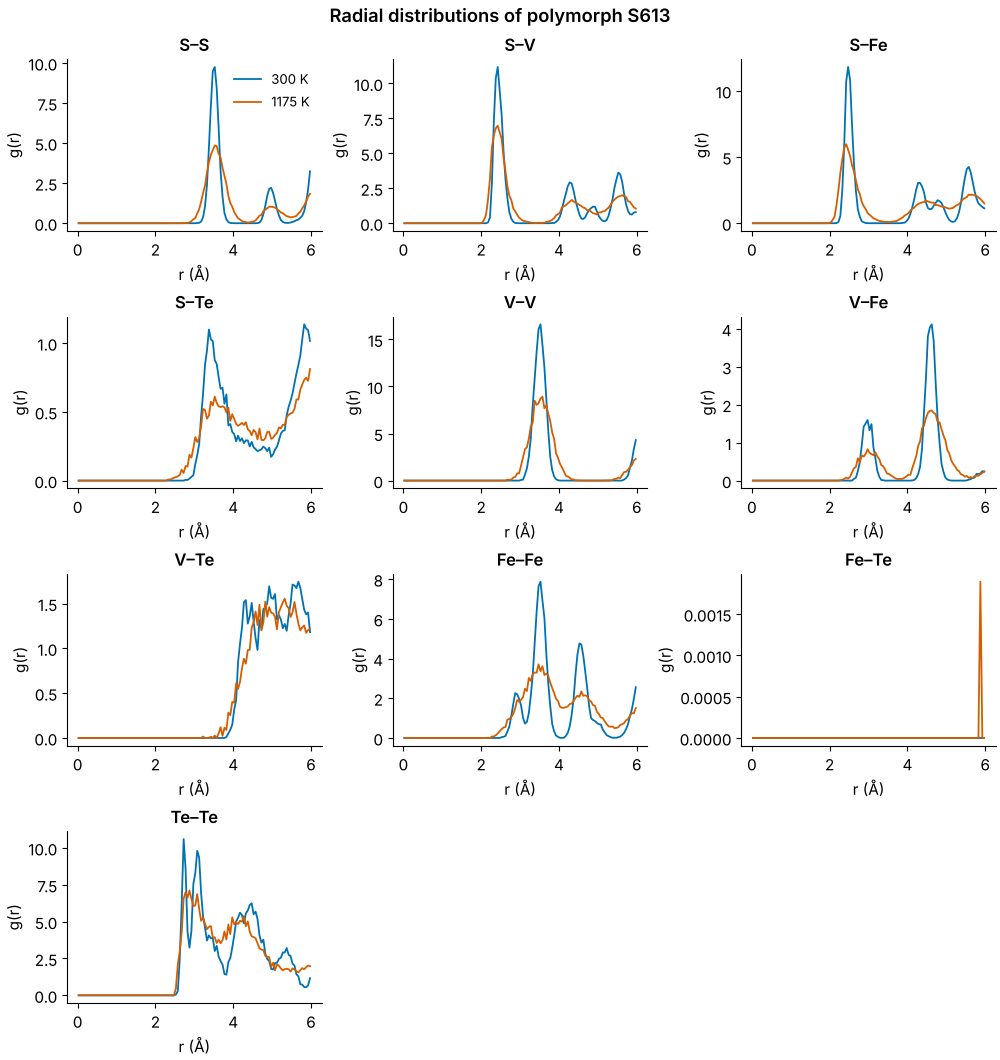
The radial distribution of each pair of elements in polymorph S613, at 300 and 1175 K.

The number of neighbours is the integral of 4πr²ρ g(r) out to the minimum after the first peak, on the finer steps. A peak under 0.8 doesn't count, and a pair is left out unless g(r), smoothed, then falls to under 1 and under 0.6 of the peak within the range gathered.

| T (K) | Pair | Peak (Å) | Height | Minimum (Å) | Of the second round the first | Of the first round the second |
| --- | --- | --- | --- | --- | --- | --- |
| 300 | S–S | 3.53 | 9.8 | 4.15 | 11.25 | 11.25 |
| 525 | S–S | 3.53 | 7.9 | 4.30 | 11.25 | 11.25 |
| 750 | S–S | 3.58 | 6.3 | 4.35 | 11.25 | 11.25 |
| 950 | S–S | 3.53 | 5.6 | 4.40 | 11.25 | 11.25 |
| 1175 | S–S | 3.53 | 4.9 | 4.40 | 11.25 | 11.25 |
| 300 | S–V | 2.43 | 11.2 | 3.10 | 1.50 | 6.00 |
| 525 | S–V | 2.43 | 10.0 | 3.25 | 1.50 | 6.00 |
| 750 | S–V | 2.43 | 8.7 | 3.40 | 1.50 | 6.00 |
| 950 | S–V | 2.38 | 8.0 | 3.45 | 1.50 | 6.00 |
| 1175 | S–V | 2.43 | 7.0 | 3.45 | 1.50 | 5.99 |
| 300 | S–Fe | 2.48 | 11.8 | 3.15 | 3.75 | 6.00 |
| 525 | S–Fe | 2.48 | 9.3 | 3.45 | 3.75 | 6.00 |
| 750 | S–Fe | 2.48 | 7.6 | 3.45 | 3.75 | 6.00 |
| 950 | S–Fe | 2.43 | 6.6 | 3.50 | 3.75 | 6.00 |
| 1175 | S–Fe | 2.43 | 6.0 | 3.55 | 3.76 | 6.02 |
| 300 | S–Te | 3.38 | 1.1 | 5.00 | 1.08 | 4.30 |
| 525 | S–Te | 3.43 | 0.9 | 4.60 | 0.89 | 3.55 |
| 300 | V–V | 3.53 | 16.6 | 4.15 | 6.00 | 6.00 |
| 525 | V–V | 3.53 | 13.1 | 4.30 | 6.00 | 6.00 |
| 750 | V–V | 3.58 | 11.1 | 4.40 | 6.00 | 6.00 |
| 950 | V–V | 3.58 | 10.2 | 4.65 | 6.00 | 6.00 |
| 1175 | V–V | 3.58 | 8.9 | 4.75 | 6.00 | 6.00 |
| 300 | V–Fe | 2.98 | 1.6 | 3.55 | 1.00 | 0.40 |
| 525 | V–Fe | 2.98 | 1.3 | 3.70 | 1.00 | 0.40 |
| 750 | V–Fe | 2.88 | 1.1 | 3.85 | 1.00 | 0.40 |
| 950 | V–Fe | 2.98 | 0.9 | 3.80 | 1.00 | 0.40 |
| 1175 | V–Fe | 4.62 | 1.8 | 5.65 | 7.06 | 2.82 |
| 300 | Fe–Fe | 2.88 | 2.3 | 3.15 | 1.20 | 1.20 |
| 525 | Fe–Fe | 3.53 | 6.0 | 4.10 | 8.41 | 8.41 |
| 750 | Fe–Fe | 3.53 | 5.0 | 4.15 | 8.49 | 8.49 |

### Vibrational spectra

Each element's spectrum is the power of the Fourier transform of its velocities, in overlapping windows of 4 ps, with the frequencies corrected for the time step. For comparison the 816 harmonic modes of the same box were found at 0 K by finite displacements, up to 10.1 THz, and 2 of them are imaginary, down to 0.93i THz. Those are counted as real here. The difference between the two is from expansion and anharmonic motion.

The spectrum of S in 1/THz, smoothed by a Gaussian of σ = 0.15 THz, up to 11.4 THz and without the empty rows:

| THz | Harmonic | 300 K | 525 K | 750 K | 950 K | 1175 K |
| --- | --- | --- | --- | --- | --- | --- |
| 0.12 | 0.005 | 0.001 | 0.002 | 0.003 | 0.003 | 0.003 |
| 0.38 | 0.002 | 0.008 | 0.004 | 0.004 | 0.004 | 0.006 |
| 0.62 | 0.004 | 0.021 | 0.005 | 0.004 | 0.004 | 0.007 |
| 0.88 | 0.005 | 0.017 | 0.004 | 0.004 | 0.005 | 0.007 |
| 1.12 | 0.001 | 0.005 | 0.004 | 0.006 | 0.007 | 0.010 |
| 1.38 | 0.004 | 0.006 | 0.008 | 0.008 | 0.011 | 0.016 |
| 1.62 | 0.010 | 0.012 | 0.017 | 0.017 | 0.020 | 0.027 |
| 1.88 | 0.023 | 0.027 | 0.032 | 0.031 | 0.034 | 0.040 |
| 2.12 | 0.047 | 0.043 | 0.045 | 0.043 | 0.048 | 0.052 |
| 2.38 | 0.062 | 0.056 | 0.056 | 0.054 | 0.057 | 0.059 |
| 2.62 | 0.073 | 0.066 | 0.067 | 0.062 | 0.062 | 0.063 |
| 2.88 | 0.078 | 0.070 | 0.070 | 0.064 | 0.064 | 0.068 |
| 3.12 | 0.061 | 0.067 | 0.067 | 0.065 | 0.067 | 0.074 |
| 3.38 | 0.062 | 0.067 | 0.068 | 0.066 | 0.068 | 0.079 |
| 3.62 | 0.050 | 0.061 | 0.063 | 0.065 | 0.068 | 0.079 |
| 3.88 | 0.039 | 0.048 | 0.054 | 0.059 | 0.065 | 0.075 |
| 4.12 | 0.038 | 0.037 | 0.046 | 0.052 | 0.060 | 0.071 |
| 4.38 | 0.019 | 0.028 | 0.040 | 0.048 | 0.058 | 0.068 |
| 4.62 | 0.013 | 0.025 | 0.038 | 0.049 | 0.060 | 0.069 |
| 4.88 | 0.014 | 0.027 | 0.042 | 0.053 | 0.064 | 0.073 |
| 5.12 | 0.006 | 0.033 | 0.048 | 0.061 | 0.070 | 0.077 |
| 5.38 | 0.010 | 0.047 | 0.058 | 0.071 | 0.076 | 0.082 |
| 5.62 | 0.025 | 0.067 | 0.070 | 0.081 | 0.084 | 0.090 |
| 5.88 | 0.089 | 0.081 | 0.082 | 0.090 | 0.095 | 0.101 |
| 6.12 | 0.111 | 0.091 | 0.096 | 0.098 | 0.106 | 0.110 |
| 6.38 | 0.098 | 0.102 | 0.108 | 0.108 | 0.118 | 0.120 |
| 6.62 | 0.111 | 0.112 | 0.119 | 0.122 | 0.132 | 0.134 |
| 6.88 | 0.113 | 0.128 | 0.134 | 0.141 | 0.148 | 0.150 |
| 7.12 | 0.148 | 0.146 | 0.155 | 0.161 | 0.165 | 0.166 |
| 7.38 | 0.203 | 0.170 | 0.178 | 0.179 | 0.187 | 0.183 |
| 7.62 | 0.222 | 0.190 | 0.202 | 0.204 | 0.214 | 0.205 |
| 7.88 | 0.190 | 0.209 | 0.231 | 0.239 | 0.231 | 0.219 |
| 8.12 | 0.229 | 0.255 | 0.264 | 0.270 | 0.235 | 0.212 |
| 8.38 | 0.301 | 0.305 | 0.284 | 0.270 | 0.224 | 0.191 |
| 8.62 | 0.339 | 0.312 | 0.270 | 0.240 | 0.202 | 0.166 |
| 8.88 | 0.336 | 0.276 | 0.231 | 0.202 | 0.172 | 0.143 |
| 9.12 | 0.297 | 0.231 | 0.191 | 0.162 | 0.142 | 0.119 |
| 9.38 | 0.232 | 0.186 | 0.146 | 0.118 | 0.110 | 0.093 |
| 9.62 | 0.198 | 0.127 | 0.097 | 0.082 | 0.082 | 0.071 |
| 9.88 | 0.106 | 0.069 | 0.062 | 0.058 | 0.061 | 0.058 |
| 10.12 | 0.022 | 0.036 | 0.043 | 0.043 | 0.047 | 0.048 |
| 10.38 | 0.001 | 0.024 | 0.031 | 0.034 | 0.037 | 0.039 |
| 10.62 | 0.000 | 0.018 | 0.025 | 0.028 | 0.029 | 0.033 |
| 10.88 | 0.000 | 0.014 | 0.020 | 0.023 | 0.024 | 0.028 |
| 11.12 | 0.000 | 0.012 | 0.016 | 0.019 | 0.021 | 0.024 |
| 11.38 | 0.000 | 0.010 | 0.014 | 0.017 | 0.018 | 0.021 |

The spectrum of V in 1/THz, smoothed by a Gaussian of σ = 0.15 THz, up to 11.4 THz and without the empty rows:

| THz | Harmonic | 300 K | 525 K | 750 K | 950 K | 1175 K |
| --- | --- | --- | --- | --- | --- | --- |
| 0.12 | 0.009 | 0.002 | 0.004 | 0.005 | 0.006 | 0.006 |
| 0.38 | 0.003 | 0.021 | 0.008 | 0.008 | 0.010 | 0.013 |
| 0.62 | 0.011 | 0.054 | 0.014 | 0.011 | 0.011 | 0.015 |
| 0.88 | 0.012 | 0.043 | 0.012 | 0.010 | 0.011 | 0.013 |
| 1.12 | 0.002 | 0.012 | 0.011 | 0.012 | 0.016 | 0.017 |
| 1.38 | 0.011 | 0.014 | 0.019 | 0.017 | 0.022 | 0.025 |
| 1.62 | 0.028 | 0.029 | 0.035 | 0.031 | 0.035 | 0.042 |
| 1.88 | 0.064 | 0.063 | 0.067 | 0.064 | 0.064 | 0.072 |
| 2.12 | 0.143 | 0.105 | 0.102 | 0.097 | 0.102 | 0.106 |
| 2.38 | 0.209 | 0.143 | 0.139 | 0.130 | 0.143 | 0.138 |
| 2.62 | 0.286 | 0.205 | 0.206 | 0.182 | 0.188 | 0.180 |
| 2.88 | 0.332 | 0.277 | 0.271 | 0.238 | 0.236 | 0.228 |
| 3.12 | 0.310 | 0.321 | 0.303 | 0.281 | 0.276 | 0.278 |
| 3.38 | 0.357 | 0.355 | 0.328 | 0.311 | 0.301 | 0.312 |
| 3.62 | 0.266 | 0.340 | 0.332 | 0.321 | 0.315 | 0.309 |
| 3.88 | 0.255 | 0.278 | 0.291 | 0.292 | 0.290 | 0.268 |
| 4.12 | 0.250 | 0.193 | 0.212 | 0.218 | 0.212 | 0.200 |
| 4.38 | 0.090 | 0.100 | 0.124 | 0.136 | 0.130 | 0.132 |
| 4.62 | 0.037 | 0.050 | 0.066 | 0.079 | 0.082 | 0.087 |
| 4.88 | 0.020 | 0.029 | 0.039 | 0.049 | 0.058 | 0.062 |
| 5.12 | 0.004 | 0.019 | 0.027 | 0.037 | 0.044 | 0.048 |
| 5.38 | 0.004 | 0.016 | 0.022 | 0.030 | 0.034 | 0.038 |
| 5.62 | 0.003 | 0.014 | 0.019 | 0.025 | 0.029 | 0.033 |
| 5.88 | 0.006 | 0.014 | 0.017 | 0.023 | 0.026 | 0.032 |
| 6.12 | 0.006 | 0.013 | 0.016 | 0.021 | 0.026 | 0.032 |
| 6.38 | 0.005 | 0.012 | 0.017 | 0.020 | 0.028 | 0.035 |
| 6.62 | 0.008 | 0.013 | 0.018 | 0.022 | 0.031 | 0.043 |
| 6.88 | 0.009 | 0.014 | 0.020 | 0.027 | 0.039 | 0.053 |
| 7.12 | 0.013 | 0.016 | 0.025 | 0.035 | 0.052 | 0.068 |
| 7.38 | 0.022 | 0.022 | 0.034 | 0.053 | 0.074 | 0.090 |
| 7.62 | 0.026 | 0.035 | 0.056 | 0.087 | 0.102 | 0.115 |
| 7.88 | 0.033 | 0.065 | 0.096 | 0.129 | 0.128 | 0.125 |
| 8.12 | 0.091 | 0.123 | 0.143 | 0.158 | 0.133 | 0.114 |
| 8.38 | 0.150 | 0.171 | 0.167 | 0.155 | 0.122 | 0.100 |
| 8.62 | 0.171 | 0.162 | 0.152 | 0.134 | 0.113 | 0.090 |
| 8.88 | 0.160 | 0.130 | 0.129 | 0.118 | 0.099 | 0.078 |
| 9.12 | 0.121 | 0.126 | 0.119 | 0.099 | 0.079 | 0.062 |
| 9.38 | 0.105 | 0.129 | 0.095 | 0.071 | 0.058 | 0.047 |
| 9.62 | 0.157 | 0.103 | 0.059 | 0.044 | 0.041 | 0.036 |
| 9.88 | 0.156 | 0.054 | 0.033 | 0.028 | 0.030 | 0.029 |
| 10.12 | 0.047 | 0.023 | 0.022 | 0.022 | 0.023 | 0.025 |
| 10.38 | 0.002 | 0.014 | 0.018 | 0.019 | 0.020 | 0.021 |
| 10.62 | 0.000 | 0.011 | 0.015 | 0.017 | 0.017 | 0.019 |
| 10.88 | 0.000 | 0.009 | 0.013 | 0.015 | 0.016 | 0.017 |
| 11.12 | 0.000 | 0.009 | 0.012 | 0.013 | 0.014 | 0.014 |
| 11.38 | 0.000 | 0.007 | 0.010 | 0.011 | 0.012 | 0.012 |

The spectrum of Fe in 1/THz, smoothed by a Gaussian of σ = 0.15 THz, up to 11.4 THz and without the empty rows:

| THz | Harmonic | 300 K | 525 K | 750 K | 950 K | 1175 K |
| --- | --- | --- | --- | --- | --- | --- |
| 0.12 | 0.010 | 0.002 | 0.004 | 0.006 | 0.005 | 0.006 |
| 0.38 | 0.003 | 0.010 | 0.005 | 0.006 | 0.006 | 0.010 |
| 0.62 | 0.005 | 0.024 | 0.007 | 0.007 | 0.008 | 0.014 |
| 0.88 | 0.005 | 0.020 | 0.007 | 0.010 | 0.012 | 0.021 |
| 1.12 | 0.002 | 0.010 | 0.010 | 0.017 | 0.022 | 0.037 |
| 1.38 | 0.007 | 0.014 | 0.020 | 0.029 | 0.041 | 0.073 |
| 1.62 | 0.016 | 0.032 | 0.052 | 0.064 | 0.088 | 0.138 |
| 1.88 | 0.058 | 0.085 | 0.112 | 0.129 | 0.165 | 0.223 |
| 2.12 | 0.147 | 0.171 | 0.188 | 0.217 | 0.257 | 0.302 |
| 2.38 | 0.243 | 0.269 | 0.277 | 0.313 | 0.335 | 0.342 |
| 2.62 | 0.317 | 0.334 | 0.340 | 0.357 | 0.358 | 0.340 |
| 2.88 | 0.330 | 0.331 | 0.338 | 0.342 | 0.338 | 0.320 |
| 3.12 | 0.255 | 0.302 | 0.328 | 0.320 | 0.314 | 0.282 |
| 3.38 | 0.269 | 0.322 | 0.339 | 0.304 | 0.286 | 0.242 |
| 3.62 | 0.353 | 0.339 | 0.308 | 0.272 | 0.251 | 0.211 |
| 3.88 | 0.377 | 0.292 | 0.253 | 0.232 | 0.215 | 0.180 |
| 4.12 | 0.307 | 0.232 | 0.222 | 0.202 | 0.181 | 0.152 |
| 4.38 | 0.191 | 0.200 | 0.202 | 0.176 | 0.148 | 0.126 |
| 4.62 | 0.233 | 0.177 | 0.166 | 0.146 | 0.118 | 0.104 |
| 4.88 | 0.214 | 0.128 | 0.117 | 0.110 | 0.096 | 0.089 |
| 5.12 | 0.066 | 0.081 | 0.079 | 0.081 | 0.078 | 0.075 |
| 5.38 | 0.054 | 0.059 | 0.058 | 0.063 | 0.063 | 0.064 |
| 5.62 | 0.039 | 0.049 | 0.047 | 0.051 | 0.053 | 0.055 |
| 5.88 | 0.028 | 0.043 | 0.041 | 0.044 | 0.046 | 0.048 |
| 6.12 | 0.040 | 0.037 | 0.036 | 0.039 | 0.041 | 0.042 |
| 6.38 | 0.032 | 0.032 | 0.034 | 0.036 | 0.037 | 0.038 |
| 6.62 | 0.029 | 0.030 | 0.033 | 0.034 | 0.034 | 0.036 |
| 6.88 | 0.025 | 0.032 | 0.034 | 0.033 | 0.033 | 0.034 |
| 7.12 | 0.035 | 0.034 | 0.034 | 0.033 | 0.032 | 0.031 |
| 7.38 | 0.045 | 0.034 | 0.034 | 0.032 | 0.030 | 0.029 |
| 7.62 | 0.041 | 0.033 | 0.033 | 0.030 | 0.029 | 0.028 |
| 7.88 | 0.036 | 0.032 | 0.030 | 0.028 | 0.027 | 0.028 |
| 8.12 | 0.037 | 0.031 | 0.027 | 0.027 | 0.025 | 0.027 |
| 8.38 | 0.037 | 0.030 | 0.024 | 0.025 | 0.024 | 0.025 |
| 8.62 | 0.034 | 0.026 | 0.022 | 0.023 | 0.023 | 0.023 |
| 8.88 | 0.024 | 0.022 | 0.020 | 0.021 | 0.021 | 0.021 |
| 9.12 | 0.018 | 0.019 | 0.017 | 0.018 | 0.019 | 0.020 |
| 9.38 | 0.015 | 0.015 | 0.015 | 0.016 | 0.016 | 0.017 |
| 9.62 | 0.011 | 0.012 | 0.012 | 0.013 | 0.014 | 0.014 |
| 9.88 | 0.004 | 0.009 | 0.010 | 0.011 | 0.012 | 0.013 |
| 10.12 | 0.000 | 0.006 | 0.008 | 0.009 | 0.010 | 0.011 |
| 10.38 | 0.000 | 0.005 | 0.006 | 0.008 | 0.009 | 0.010 |
| 10.62 | 0.000 | 0.004 | 0.005 | 0.007 | 0.007 | 0.009 |
| 10.88 | 0.000 | 0.003 | 0.004 | 0.006 | 0.006 | 0.008 |
| 11.12 | 0.000 | 0.003 | 0.004 | 0.005 | 0.006 | 0.007 |
| 11.38 | 0.000 | 0.002 | 0.003 | 0.004 | 0.005 | 0.006 |

The spectrum of Te in 1/THz, smoothed by a Gaussian of σ = 0.15 THz, up to 11.4 THz and without the empty rows:

| THz | Harmonic | 300 K | 525 K | 750 K | 950 K | 1175 K |
| --- | --- | --- | --- | --- | --- | --- |
| 0.12 | 0.058 | 0.038 | 0.091 | 0.152 | 0.130 | 0.126 |
| 0.38 | 0.146 | 0.094 | 0.115 | 0.140 | 0.149 | 0.144 |
| 0.62 | 0.201 | 0.137 | 0.148 | 0.171 | 0.207 | 0.205 |
| 0.88 | 0.256 | 0.196 | 0.227 | 0.268 | 0.305 | 0.309 |
| 1.12 | 0.257 | 0.314 | 0.325 | 0.375 | 0.366 | 0.376 |
| 1.38 | 0.294 | 0.414 | 0.376 | 0.401 | 0.361 | 0.360 |
| 1.62 | 0.430 | 0.424 | 0.341 | 0.352 | 0.324 | 0.313 |
| 1.88 | 0.264 | 0.311 | 0.268 | 0.291 | 0.277 | 0.272 |
| 2.12 | 0.155 | 0.205 | 0.229 | 0.237 | 0.241 | 0.238 |
| 2.38 | 0.150 | 0.226 | 0.213 | 0.198 | 0.213 | 0.212 |
| 2.62 | 0.306 | 0.246 | 0.201 | 0.171 | 0.182 | 0.187 |
| 2.88 | 0.215 | 0.222 | 0.198 | 0.142 | 0.152 | 0.160 |
| 3.12 | 0.126 | 0.204 | 0.190 | 0.112 | 0.131 | 0.132 |
| 3.38 | 0.170 | 0.144 | 0.143 | 0.095 | 0.113 | 0.106 |
| 3.62 | 0.103 | 0.075 | 0.086 | 0.086 | 0.099 | 0.092 |
| 3.88 | 0.017 | 0.056 | 0.057 | 0.081 | 0.096 | 0.089 |
| 4.12 | 0.040 | 0.052 | 0.049 | 0.091 | 0.106 | 0.097 |
| 4.38 | 0.067 | 0.036 | 0.066 | 0.116 | 0.109 | 0.108 |
| 4.62 | 0.038 | 0.046 | 0.129 | 0.128 | 0.098 | 0.111 |
| 4.88 | 0.033 | 0.131 | 0.185 | 0.109 | 0.081 | 0.095 |
| 5.12 | 0.181 | 0.198 | 0.155 | 0.070 | 0.058 | 0.062 |
| 5.38 | 0.344 | 0.139 | 0.077 | 0.037 | 0.034 | 0.033 |
| 5.62 | 0.116 | 0.047 | 0.029 | 0.020 | 0.019 | 0.019 |
| 5.88 | 0.006 | 0.010 | 0.013 | 0.012 | 0.013 | 0.013 |
| 6.12 | 0.000 | 0.003 | 0.007 | 0.008 | 0.009 | 0.010 |
| 6.38 | 0.000 | 0.002 | 0.005 | 0.006 | 0.007 | 0.008 |
| 6.62 | 0.000 | 0.002 | 0.004 | 0.004 | 0.006 | 0.006 |
| 6.88 | 0.000 | 0.001 | 0.003 | 0.003 | 0.005 | 0.005 |
| 7.12 | 0.000 | 0.001 | 0.002 | 0.003 | 0.004 | 0.004 |
| 7.38 | 0.000 | 0.001 | 0.002 | 0.002 | 0.004 | 0.004 |
| 7.62 | 0.000 | 0.001 | 0.002 | 0.002 | 0.003 | 0.003 |
| 7.88 | 0.000 | 0.001 | 0.001 | 0.002 | 0.003 | 0.003 |
| 8.12 | 0.000 | 0.001 | 0.001 | 0.002 | 0.003 | 0.002 |
| 8.38 | 0.000 | 0.001 | 0.001 | 0.002 | 0.003 | 0.002 |
| 8.62 | 0.000 | 0.000 | 0.001 | 0.001 | 0.002 | 0.002 |
| 8.88 | 0.000 | 0.000 | 0.001 | 0.001 | 0.002 | 0.002 |
| 9.12 | 0.000 | 0.000 | 0.001 | 0.001 | 0.002 | 0.002 |
| 9.38 | 0.000 | 0.000 | 0.001 | 0.001 | 0.002 | 0.002 |
| 9.62 | 0.000 | 0.000 | 0.002 | 0.001 | 0.001 | 0.001 |
| 9.88 | 0.000 | 0.001 | 0.002 | 0.001 | 0.001 | 0.001 |
| 10.12 | 0.000 | 0.001 | 0.001 | 0.001 | 0.001 | 0.001 |
| 10.38 | 0.000 | 0.001 | 0.001 | 0.001 | 0.001 | 0.001 |
| 10.62 | 0.000 | 0.000 | 0.000 | 0.000 | 0.000 | 0.001 |

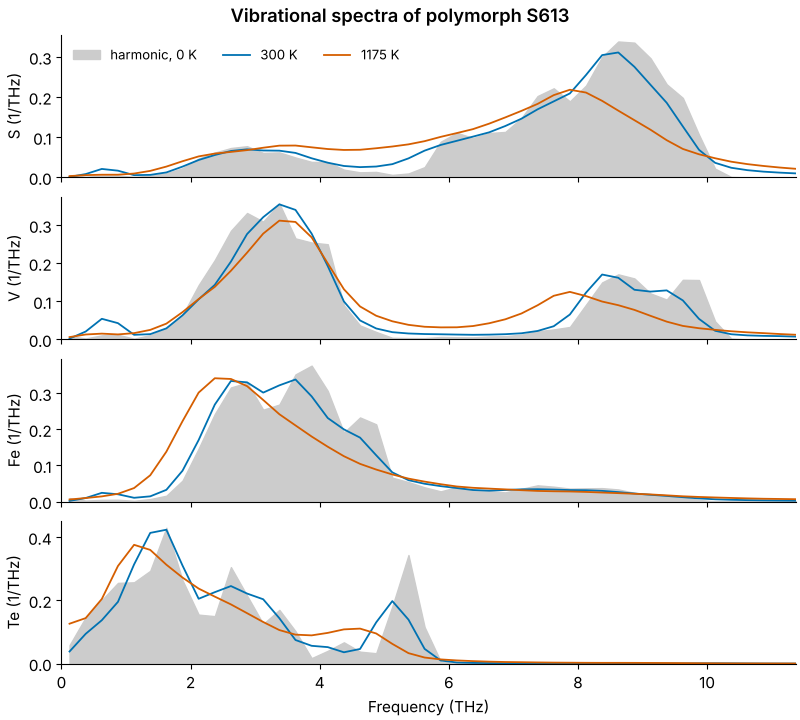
Each element's vibrational spectrum in polymorph S613, from its velocities at 300 and 1175 K, over the harmonic spectrum of the same box at 0 K (grey). Each curve has an area of 1.

Each element's mean frequency is the first moment of its spectrum before smoothing, from 0.2 THz to a quarter above the highest harmonic mode. Broad tails count in it, so it can rise while the peaks fall. The table has it in THz, with the error from the scatter between parts of the run, and its change from the harmonic one.

| Element | Harmonic | 300 K | 525 K | 750 K | 950 K | 1175 K |
| --- | --- | --- | --- | --- | --- | --- |
| S | 7.37 | 7.21 ± 0.02 (−2.2%) | 7.14 ± 0.01 (−3.2%) | 7.07 ± 0.02 (−4.2%) | 6.94 ± 0.01 (−5.9%) | 6.76 ± 0.02 (−8.4%) |
| V | 5.01 | 5.00 ± 0.02 (−0.2%) | 5.08 ± 0.06 (+1.3%) | 5.14 ± 0.01 (+2.6%) | 5.05 ± 0.03 (+0.9%) | 4.99 ± 0.02 (−0.5%) |
| Fe | 4.02 | 3.93 ± 0.02 (−2.3%) | 3.90 ± 0.01 (−2.9%) | 3.87 ± 0.01 (−3.7%) | 3.80 ± 0.01 (−5.4%) | 3.72 ± 0.02 (−7.4%) |
| Te | 2.52 | 2.47 ± 0.02 (−2.3%) | 2.48 ± 0.07 (−1.7%) | 2.28 ± 0.03 (−9.7%) | 2.26 ± 0.05 (−10.3%) | 2.28 ± 0.05 (−9.6%) |

